# Simulated properties of Tl2GaRhF6, polymorph S3

The nominal charges in Tl2GaRhF6 are Tl +1, Ga +1, Rh +3 and F -1. A structure search gave the polymorphs and their orderings their names. “The learned potential” is the interatomic potential of that search. Our DFT code, like VASP, is a plane-wave DFT code. r²SCAN+EpsX is a hybrid whose share of exact exchange is set by the crystal's calculated ε∞. These logs supplement a report on the compound, whose other calculations supply the inputs that aren't derived here.

S3, an ordered state, as relaxed in r²SCAN+rVV10 with no U, in fractional coordinates:
P1; a 5.536, b 8.605, c 13.205, α 85.8, β 82.2, γ 88.0
Tl 0.232 0.756 0.546
Tl 0.734 0.966 0.410
Tl 0.310 0.150 0.577
Tl 0.283 0.494 0.246
Tl 0.224 0.843 0.913
Tl 0.310 0.235 0.946
Tl 0.781 0.034 0.081
Tl 0.274 0.494 0.745
Ga 0.777 0.502 0.997
Ga 0.768 0.996 0.745
Ga 0.774 0.490 0.492
Ga 0.258 0.988 0.245
Rh 0.694 0.632 0.243
Rh 0.871 0.361 0.247
Rh 0.674 0.631 0.743
Rh 0.872 0.360 0.748
F 0.623 0.631 0.399
F 0.936 0.363 0.090
F 0.968 0.804 0.750
F 0.571 0.188 0.739
F 0.764 0.665 0.086
F 0.792 0.326 0.403
F 0.499 0.874 0.727
F 0.040 0.116 0.762
F 0.480 0.425 0.057
F 0.074 0.563 0.434
F 0.676 0.976 0.886
F 0.861 0.015 0.603
F 0.618 0.629 0.899
F 0.927 0.361 0.592
F 0.556 0.874 0.239
F 0.965 0.108 0.250
F 0.750 0.657 0.586
F 0.798 0.333 0.905
F 0.068 0.806 0.242
F 0.447 0.169 0.246
F 0.465 0.434 0.554
F 0.085 0.557 0.934
F 0.215 0.964 0.390
F 0.297 0.011 0.099
Tl has 4 to 8 F at 2.54–3.11 Å (uncounted ones from 3.06); Ga has 6 F at 1.85–1.96 Å; Rh has 3 or 4 F at 2.04–2.28 Å; Tl–Rh contacts of 2.54–2.60 Å; Rh–Rh contacts of 2.50–2.54 Å.
By those neighbours, the Tl polyhedra share corners and edges with one another and form a three-dimensional network; no two Ga share an anion; no two Rh share an anion. All the bonds between cations and anions together form a three-dimensional network.

A calculation below may use another cell or other axes, or relax the structure again.

## Magnetism of Tl2GaRhF6, polymorph S3

These runs look for the magnetic ground state. They fix a Hubbard U, try several fillings of the open shells, and go on to compare spin orders where there are any to compare.

Starting structure, polymorph S3, as r²SCAN+rVV10 relaxed it
atoms  volume (Å³ an atom)
40     15.534

Our DFT code, linear response in r²SCAN+U, polymorph S3, in a first state, with U in = Rh 4.0 eV, cell repeated 2×1×1
Crystal: 80 atoms, lattice volume = 1242.734 Å³
Rh (atom 28 and its equivalents): n₀ = 7.7508, χ₀ = -0.2475 eV⁻¹, χ = -0.1320 eV⁻¹, U = 3.341 eV
Rh (atom 29 and its equivalents): n₀ = 7.8689, χ₀ = -0.1974 eV⁻¹, χ = -0.1081 eV⁻¹, U = 3.975 eV
Rh (atom 30 and its equivalents): n₀ = 7.8401, χ₀ = -0.2166 eV⁻¹, χ = -0.1129 eV⁻¹, U = 4.080 eV
Rh (atom 31 and its equivalents): n₀ = 7.7389, χ₀ = -0.2581 eV⁻¹, χ = -0.1339 eV⁻¹, U = 3.431 eV

Our DFT code, linear response in r²SCAN+U, polymorph S3, in the lowest state of the search below, with U in = Rh 3.71 eV, cell repeated 2×1×1
Crystal: 80 atoms, lattice volume = 1242.734 Å³
The response gave no U.

U by element, polymorph S3. The U used comes from the state before the last search, as the mean over that element's sites, and the last column is how far it moves when recalculated in that search's lowest state
element  U used (eV)  from             change (eV)
Rh       3.71         linear response  no usable value

Occupation-matrix control in r²SCAN+U, polymorph S3, Rh with 7 electrons on two of the cell's four Rh ions, over which the whole cell's energy is shared, while the others start as they last ended: 12 of 12 starts converged (the shell has 10 high-spin fillings), and the lowest 10 are listed
start                            above lowest (eV an ion)  gap (eV)  moments (μB)
↑ z2 xz yz xy, ↓ xz yz xy        0.0000                    1.11      Rh |m| 0.29 to 1.28
↑ xz yz x2-y2 xy, ↓ xz yz xy     0.0000                    1.12      Rh |m| 0.29 to 1.28
↑ z2 xz yz x2-y2 xy, ↓ xz x2-y2  0.1851                    1.15      Rh |m| 0.35 to 1.67
↑ z2 xz yz x2-y2 xy, ↓ xz yz     0.3626                    1.50      Rh |m| 1.45 to 1.68
↑ z2 xz yz x2-y2 xy, ↓ yz xy     0.3626                    1.50      Rh |m| 1.45 to 1.68
↑ z2 xz yz x2-y2 xy, ↓ z2 xz     0.3626                    1.50      Rh |m| 1.45 to 1.68
↑ z2 xz yz x2-y2 xy, ↓ z2 yz     0.3626                    1.50      Rh |m| 1.45 to 1.68
↑ z2 xz yz x2-y2 xy, ↓ yz x2-y2  0.3626                    1.51      Rh |m| 1.45 to 1.68
↑ z2 xz yz x2-y2 xy, ↓ z2 x2-y2  0.3626                    1.50      Rh |m| 1.45 to 1.68
↑ z2 xz yz x2-y2 xy, ↓ z2 xy     0.5052                    1.27      Rh |m| 1.39 to 1.68

Occupation-matrix control in r²SCAN+U, polymorph S3, Rh with 6 electrons on two of the cell's four Rh ions, over which the whole cell's energy is shared, while the others start as they last ended: 9 of 9 starts converged (the shell has 5 high-spin fillings), and the lowest 9 are listed
start                         above lowest (eV an ion)  gap (eV)  moments (μB)
↑ z2 xz yz, ↓ z2 xz yz        0.0000                    1.43      Rh |m| 0.17 to 1.48
↑ xz yz xy, ↓ xz yz xy        0.0002                    1.42      Rh |m| 0.17 to 1.48
↑ z2 xz yz xy, ↓ yz xy        0.1418                    1.39      Rh |m| 0.17 to 1.68
↑ z2 xz yz xy, ↓ xz yz        0.1419                    1.39      Rh |m| 0.17 to 1.68
↑ z2 xz yz x2-y2 xy, ↓ z2     0.1970                    1.41      Rh |m| 0.23 to 1.58
↑ z2 xz yz x2-y2 xy, ↓ yz     0.2620                    1.50      Rh |m| 1.45 to 1.68
↑ z2 xz yz x2-y2 xy, ↓ x2-y2  0.2620                    1.50      Rh |m| 1.45 to 1.68
↑ z2 xz yz x2-y2 xy, ↓ xy     0.3406                    1.43      Rh |m| 1.47 to 1.68
↑ z2 xz yz x2-y2 xy, ↓ xz     0.3407                    1.43      Rh |m| 1.47 to 1.68

The routes to the ground state at that U, polymorph S3. Each is named for its start, which the run is free to leave. The fillings tried have the nominal charge's count of electrons, or one within an electron of it. Where none of them beat the state that the search began with, an element's lowest filling is that state's
route                          E (eV)         gap (eV)  moments (μB)
lowest of all                  -151932.45158  2.144     Rh +0.97,-0.97,+0.92,-0.92
each element's lowest filling  -151931.98285  2.035     Rh +0.32,-0.32,+0.02,-0.02
Our code's search              -151932.45158  2.144     Rh +0.97,-0.97,+0.92,-0.92
U-ramping                      not converged            none

Unlike fillings after relaxation of the cell and atoms in r²SCAN+U+D4, polymorph S3. The spin orders are calculated on filling 1
state                      atoms  volume (Å³ an atom)  space group  E (eV)         gap (eV)  moments (μB)
filling 1                  40     16.347               P1           -151936.02357  1.222     Rh +0.13,+1.47,+1.28,+0.54
filling 2 (stopped short)  40     15.534               P1           -151934.3084   1.185     Rh +1.48,+0.16,+0.32,+1.29
filling 3 (stopped short)  40     15.534               P1           -151934.44766  1.11      Rh +0.28,+1.27,+1.29,+0.32

The primitive cell to which the supercells and wavevectors below refer, and its spins, polymorph S3
a =   5.5102  -0.0465  -0.1099  (Å; length 5.512)
b =   0.1935   8.9145  -0.0809  (Å; length 8.917)
c =   1.4653   0.8052  13.2726  (Å; length 13.378)
element  fractional position   moment (μB)
Rh       0.7828 0.3319 0.2507  +1.47
Rh       0.7318 0.6435 0.7398  +1.28
Rh       0.8167 0.3584 0.7508  +0.54
smaller moments, which no order below turns over: Rh +0.13
The search's lowest state had opposed moments. At least one of them, on Rh, is too small in this relaxed state to count among these spins, so every order below may lie above a state that keeps it.

Our DFT code, HSE06, polymorph S3, the lowest order, run in supercell 100/010/001
Crystal: 40 atoms, lattice volume = 653.865 Å³
Magnetization: 2.0000 μB (197.0000 up, 195.0000 down)
Absolute magnetization: 5.2239 μB (∫|ρ↑−ρ↓|, with the PAW one-centre terms)
E sigma→0 (E₀):  -151738.994672 eV

Our DFT code, HSE06, polymorph S3, a rival (udd in 100/010/001), run in supercell 100/010/001
Crystal: 40 atoms, lattice volume = 653.865 Å³
Magnetization: 0.0000 μB (196.0000 up, 196.0000 down)
Absolute magnetization: 5.1098 μB (∫|ρ↑−ρ↓|, with the PAW one-centre terms)
E sigma→0 (E₀):  -151739.207198 eV

No Monte Carlo for polymorph S3, as the fit doesn't determine the couplings: the nearest pair's is undetermined, or its error is over half of the largest
range of the orders' energies, a spin, over k_B (K): 1.31e+03

The lowest order after its own relaxation in r²SCAN+U+D4, polymorph S3
state         atoms  volume (Å³ an atom)  space group  E (eV)        gap (eV)  moments (μB)
lowest order  40     16.223               P1           -151936.4685  2.797     Rh +0.01,+1.60,-1.56,+1.52



Our DFT code, the lowest of the runs with spin–orbit coupling, polymorph S3. Fully relativistic potentials give this energy a zero of its own.
r²SCAN+U gives a shell that isn't half full too little orbital moment, in an f shell by several times, so its orbital and total moments here are unreliable
Magnetization: |M| = 1.9953 μB,  M = (+0.9108, +0.8707, -1.5471) μB
E sigma→0 (E₀):  -151630.139250 eV
--- Hubbard shell moments (per corrected site; Tr N in electrons; μ in μ_B) ---
  shell 0 (Rh): Tr N=8.0059  μ_S=(+0.0126, -0.0006, -0.0019)  μ_L=(+0.0919, +0.0214, +0.0142)  μ=(+0.1046, +0.0208, +0.0123)
  shell 1 (Rh): Tr N=7.9793  μ_S=(+0.8465, +0.8208, -1.4563)  μ_L=(+0.1073, +0.1249, -0.1847)  μ=(+0.9538, +0.9457, -1.6410)
  shell 2 (Rh): Tr N=7.9661  μ_S=(-0.8294, -0.8018, +1.4270)  μ_L=(-0.1158, -0.1080, +0.1640)  μ=(-0.9452, -0.9098, +1.5910)
  shell 3 (Rh): Tr N=7.9840  μ_S=(+0.8234, +0.7941, -1.4159)  μ_L=(+0.1096, +0.1130, -0.1815)  μ=(+0.9330, +0.9071, -1.5974)

### Limits

An order is the lowest only among the collinear ones that were tried, and on the one state of the open shells that they started from. Any temperature is for classical spins with fitted couplings. For an open f shell that isn't half filled, those leave out the shell's large anisotropy, and the temperature is no prediction.

## Charges and bonding of Tl2GaRhF6 in polymorph S3

It is one ordered structure, in space group P1.

Bader's analysis divides space at the surfaces across which the electron density has no gradient, so that each nucleus has a basin. The basins were found in the density of all electrons, rebuilt from the projector-augmented waves, with the weights of Yu and Trinkle in critic2. The smooth valence density was then added up in them, since a grid can't resolve the cusps at the nuclei.

The cell has 40 atoms, and these vectors in Å, which fix the axes x, y and z and all fractional coordinates: a₁ = (5.5358, 0.0122, 0.0089); a₂ = (0.2866, 8.6006, 0.0019); a₃ = (1.7633, 0.9070, 13.0548). The density is that of r²SCAN+rVV10 in VASP at 600 eV, on a 3×2×2 mesh of k-points, and is tabulated on a grid of 96×144×240 points. No Hubbard U is added. The spins are all under 0.05 μB, as in the relaxation, which need not be the lowest order.

```
       N       E                     dE             d eps       ncg     rms          rms(c)
DAV:   1     0.105595868996E+05    0.10560E+05   -0.20440E+05  8048   0.261E+03
DAV:   2     0.205315113981E+04   -0.85064E+04   -0.82154E+04  8392   0.120E+03
DAV:   3    -0.373737002183E+03   -0.24269E+04   -0.22898E+04 10600   0.674E+02
DAV:   4    -0.835520625268E+03   -0.46178E+03   -0.44110E+03 13152   0.297E+02
DAV:   5    -0.875236330769E+03   -0.39716E+02   -0.37552E+02 14168   0.972E+01
DAV:   6    -0.877656299606E+03   -0.24200E+01   -0.22744E+01 14088   0.203E+01    0.671E+01
DAV:   7    -0.712489862469E+03    0.16517E+03   -0.14293E+02 11576   0.614E+01    0.392E+01
DAV:   8    -0.708067386479E+03    0.44225E+01   -0.20056E+01 13360   0.194E+01    0.342E+01
DAV:   9    -0.707849661454E+03    0.21773E+00   -0.95316E+00 13848   0.149E+01    0.239E+01
DAV:  10    -0.708021873934E+03   -0.17221E+00   -0.11353E+00 10648   0.900E+00    0.943E+00
DAV:  11    -0.708089887722E+03   -0.68014E-01   -0.57153E-01 13488   0.390E+00    0.212E+00
DAV:  12    -0.708100155407E+03   -0.10268E-01   -0.55637E-02 13624   0.141E+00    0.129E+00
DAV:  13    -0.708101035797E+03   -0.88039E-03   -0.14402E-02 14712   0.546E-01    0.127E+00
DAV:  14    -0.708102169639E+03   -0.11338E-02   -0.35066E-03 14416   0.302E-01    0.107E+00
DAV:  15    -0.708102414060E+03   -0.24442E-03   -0.92146E-03 12944   0.720E-01    0.150E-01
DAV:  16    -0.708102521664E+03   -0.10760E-03   -0.26283E-03 13648   0.311E-01    0.108E-01
DAV:  17    -0.708102537597E+03   -0.15934E-04   -0.44719E-04 13272   0.966E-02    0.145E-01
DAV:  18    -0.708102375116E+03    0.16248E-03   -0.12369E-04  9616   0.876E-02    0.929E-02
DAV:  19    -0.708102167835E+03    0.20728E-03   -0.10436E-04  9424   0.730E-02    0.415E-02
DAV:  20    -0.708102122753E+03    0.45082E-04   -0.64823E-05  8568   0.517E-02    0.206E-02
DAV:  21    -0.708102112770E+03    0.99838E-05   -0.15848E-05  5824   0.295E-02
   1 F= -.70810211E+03 E0= -.70810211E+03  d E =-.210379E-24  mag=    -0.0000
```

This is critic2's table, with the atoms in order of atomic number. Volumes are in bohr³, each of 0.14818 Å³. The last column has the valence electrons in each basin, and the columns cp, ncp and mult, which label the sites, aren't used. Nor are Pop and Lap, the sums of the whole density and its Laplacian, which the cusps spoil.

```
* Integrated atomic properties
# Integrable properties 1 to 4
# Id   cp   ncp   Name  Z   mult     Volume            Pop             Lap          electrons
  1    1    1      F    9   --   8.36047622E+01  9.74820652E+00 -8.50836812E-03  7.72778200E+00
  2    2    2      F    9   --   8.33697002E+01  9.73219841E+00 -5.37478402E-01  7.73042133E+00
  3    3    3      F    9   --   8.56783479E+01  9.81099544E+00 -7.99199810E-02  7.76694680E+00
  4    4    4      F    9   --   8.61091242E+01  9.77322552E+00  5.79207973E-02  7.76917548E+00
  5    5    5      F    9   --   1.00729262E+02  9.70691009E+00 -1.01741098E+00  7.72057409E+00
  6    6    6      F    9   --   1.01049290E+02  9.77935322E+00 -6.63874178E-01  7.72269011E+00
  7    7    7      F    9   --   8.72383566E+01  9.76286270E+00  9.32250787E-02  7.75974372E+00
  8    8    8      F    9   --   8.69496738E+01  9.77013276E+00  3.84989221E-01  7.75885794E+00
  9    9    9      F    9   --   9.72203165E+01  9.79898667E+00  3.76845754E+00  7.76166323E+00
  10   10   10     F    9   --   9.71346309E+01  9.78703338E+00  4.01507335E+00  7.76029190E+00
  11   11   11     F    9   --   9.53895670E+01  9.76391450E+00  2.28954800E-01  7.78548505E+00
  12   12   12     F    9   --   9.56049277E+01  9.77647740E+00 -3.43430491E-02  7.78488361E+00
  13   13   13     F    9   --   8.63653356E+01  9.68634942E+00 -7.19274628E-01  7.72014054E+00
  14   14   14     F    9   --   8.50779077E+01  9.96989014E+00 -1.12059748E-01  7.72104159E+00
  15   15   15     F    9   --   8.01245850E+01  9.73431738E+00 -7.53130965E-02  7.75562891E+00
  16   16   16     F    9   --   7.92259404E+01  9.72870719E+00  3.35985437E-01  7.75719330E+00
  17   17   17     F    9   --   8.12490939E+01  9.71457742E+00 -7.36912529E-02  7.73294025E+00
  18   18   18     F    9   --   8.09591058E+01  9.75832557E+00 -1.08158879E-01  7.73358580E+00
  19   19   19     F    9   --   1.02466329E+02  9.78043072E+00 -2.29998495E-01  7.78023931E+00
  20   20   20     F    9   --   1.04800736E+02  9.82734607E+00  5.66904715E-01  7.78520228E+00
  21   21   21     F    9   --   9.11023302E+01  9.73602012E+00 -3.95238466E+00  7.76768915E+00
  22   22   22     F    9   --   9.04739516E+01  9.80229908E+00 -3.58671638E+00  7.76738846E+00
  23   23   23     F    9   --   9.57656766E+01  9.77230326E+00 -1.35817187E-01  7.79037649E+00
  24   24   24     F    9   --   9.55715400E+01  9.74487836E+00 -1.00058607E+00  7.79251618E+00
  25   25   25     Ga   31  --   4.42448808E+01  2.77254440E+01 -1.86145220E-02  1.08257533E+01
  26   26   26     Ga   31  --   4.43967706E+01  2.78322890E+01  7.03342769E-02  1.08454731E+01
  27   27   27     Ga   31  --   4.41750133E+01  2.76754982E+01 -4.40783125E-02  1.08251218E+01
  28   28   28     Ga   31  --   4.42211558E+01  2.81685842E+01  1.16595786E-01  1.08365545E+01
  29   29   29     Rh   45  --   1.13449954E+02  4.30813029E+01  9.78010145E-01  1.62929158E+01
  30   30   30     Rh   45  --   1.18730176E+02  4.32503147E+01 -1.48354829E-01  1.63524597E+01
  31   31   31     Rh   45  --   1.06264419E+02  4.37859966E+01  1.20576402E+00  1.62961429E+01
  32   32   32     Rh   45  --   1.06325218E+02  4.27756534E+01 -1.55442289E-01  1.63025757E+01
  33   33   33     Tl   81  --   1.69821039E+02  8.19215203E+01  3.97109018E-01  1.41248817E+01
  34   34   34     Tl   81  --   1.75165479E+02  7.66058364E+01 -1.71684043E-01  1.41210881E+01
  35   35   35     Tl   81  --   1.89056489E+02  7.54418701E+01 -4.65106959E-01  1.41216865E+01
  36   36   36     Tl   81  --   1.76163229E+02  9.68648393E+01 -9.66883224E-01  1.41900741E+01
  37   37   37     Tl   81  --   1.88787756E+02  7.52941051E+01  3.26578901E-01  1.41169612E+01
  38   38   38     Tl   81  --   1.70363649E+02  8.10225449E+01 -7.13583732E-01  1.41265141E+01
  39   39   39     Tl   81  --   1.74736768E+02  8.02931781E+01  2.41451485E+00  1.41194974E+01
  40   40   40     Tl   81  --   1.54027605E+02  7.96622279E+01  5.88653205E-02  1.43498463E+01
------------------------------------------------------------------------------------------------
  Sum                            4.19319009E+03  1.16586695E+03 -3.48753942E-11  4.08000004E+02
```

critic2 took 10.5 s, reading the grids included, with 16 threads (AMD EPYC).

The basins hold 408.000 of the cell's 408 valence electrons, and fill 621.37 of its 621.37 Å³. An atom's charge is the valence count that the calculation gives it, less the electrons N in its basin. Its radius is that of a sphere of the basin's volume.

The moments are sums of VASP's spin density in soft-edged spheres round the atoms, as large as can be without overlapping. They miss the spin between the spheres, so they can lie below VASP's projected moments.

| Site | Atoms | Fractional position | Valence | N | Charge (e) | Volume (Å³) | Radius (Å) | Moment in a sphere (μB) |
| --- | --- | --- | --- | --- | --- | --- | --- | --- |
| Tl1 | 1 | 0.232 0.756 0.546 | 15 | 14.125 | +0.875 | 25.16 | 1.82 | 0.00 |
| Tl2 | 1 | 0.734 0.966 0.410 | 15 | 14.121 | +0.879 | 25.96 | 1.84 | 0.00 |
| Tl3 | 1 | 0.310 0.150 0.577 | 15 | 14.122 | +0.878 | 28.02 | 1.88 | 0.00 |
| Tl4 | 1 | 0.283 0.494 0.246 | 15 | 14.190 | +0.810 | 26.10 | 1.84 | 0.00 |
| Tl5 | 1 | 0.224 0.843 0.913 | 15 | 14.117 | +0.883 | 27.98 | 1.88 | 0.00 |
| Tl6 | 1 | 0.310 0.235 0.946 | 15 | 14.127 | +0.873 | 25.25 | 1.82 | 0.00 |
| Tl7 | 1 | 0.781 0.034 0.081 | 15 | 14.120 | +0.880 | 25.89 | 1.84 | 0.00 |
| Tl8 | 1 | 0.274 0.494 0.745 | 15 | 14.350 | +0.650 | 22.82 | 1.76 | 0.00 |
| Ga1 | 1 | 0.777 0.502 0.997 | 13 | 10.826 | +2.174 | 6.56 | 1.16 | 0.00 |
| Ga2 | 1 | 0.768 0.996 0.745 | 13 | 10.845 | +2.155 | 6.58 | 1.16 | 0.00 |
| Ga3 | 1 | 0.774 0.490 0.492 | 13 | 10.825 | +2.175 | 6.55 | 1.16 | 0.00 |
| Ga4 | 1 | 0.258 0.988 0.244 | 13 | 10.837 | +2.163 | 6.55 | 1.16 | 0.00 |
| Rh1 | 1 | 0.694 0.632 0.243 | 17 | 16.293 | +0.707 | 16.81 | 1.59 | 0.00 |
| Rh2 | 1 | 0.871 0.361 0.247 | 17 | 16.352 | +0.648 | 17.59 | 1.61 | 0.00 |
| Rh3 | 1 | 0.674 0.631 0.743 | 17 | 16.296 | +0.704 | 15.75 | 1.55 | 0.00 |
| Rh4 | 1 | 0.872 0.360 0.748 | 17 | 16.303 | +0.697 | 15.76 | 1.56 | 0.00 |
| F1 | 1 | 0.623 0.631 0.399 | 7 | 7.728 | -0.728 | 12.39 | 1.44 | 0.00 |
| F2 | 1 | 0.936 0.363 0.090 | 7 | 7.730 | -0.730 | 12.35 | 1.43 | 0.00 |
| F3 | 1 | 0.968 0.804 0.750 | 7 | 7.767 | -0.767 | 12.70 | 1.45 | 0.00 |
| F4 | 1 | 0.571 0.188 0.739 | 7 | 7.769 | -0.769 | 12.76 | 1.45 | 0.00 |
| F5 | 1 | 0.764 0.665 0.086 | 7 | 7.721 | -0.721 | 14.93 | 1.53 | 0.00 |
| F6 | 1 | 0.792 0.326 0.403 | 7 | 7.723 | -0.723 | 14.97 | 1.53 | 0.00 |
| F7 | 1 | 0.499 0.874 0.727 | 7 | 7.760 | -0.760 | 12.93 | 1.46 | 0.00 |
| F8 | 1 | 0.040 0.116 0.762 | 7 | 7.759 | -0.759 | 12.88 | 1.45 | 0.00 |
| F9 | 1 | 0.480 0.425 0.057 | 7 | 7.762 | -0.762 | 14.41 | 1.51 | 0.00 |
| F10 | 1 | 0.074 0.564 0.434 | 7 | 7.760 | -0.760 | 14.39 | 1.51 | 0.00 |
| F11 | 1 | 0.676 0.976 0.886 | 7 | 7.785 | -0.785 | 14.14 | 1.50 | 0.00 |
| F12 | 1 | 0.861 0.015 0.603 | 7 | 7.785 | -0.785 | 14.17 | 1.50 | 0.00 |
| F13 | 1 | 0.618 0.629 0.899 | 7 | 7.720 | -0.720 | 12.80 | 1.45 | 0.00 |
| F14 | 1 | 0.927 0.361 0.592 | 7 | 7.721 | -0.721 | 12.61 | 1.44 | 0.00 |
| F15 | 1 | 0.556 0.874 0.239 | 7 | 7.756 | -0.756 | 11.87 | 1.42 | 0.00 |
| F16 | 1 | 0.965 0.108 0.250 | 7 | 7.757 | -0.757 | 11.74 | 1.41 | 0.00 |
| F17 | 1 | 0.750 0.657 0.586 | 7 | 7.733 | -0.733 | 12.04 | 1.42 | 0.00 |
| F18 | 1 | 0.798 0.333 0.905 | 7 | 7.734 | -0.734 | 12.00 | 1.42 | 0.00 |
| F19 | 1 | 0.068 0.806 0.242 | 7 | 7.780 | -0.780 | 15.18 | 1.54 | 0.00 |
| F20 | 1 | 0.448 0.169 0.246 | 7 | 7.785 | -0.785 | 15.53 | 1.55 | 0.00 |
| F21 | 1 | 0.465 0.434 0.554 | 7 | 7.768 | -0.768 | 13.50 | 1.48 | 0.00 |
| F22 | 1 | 0.085 0.557 0.934 | 7 | 7.767 | -0.767 | 13.41 | 1.47 | 0.00 |
| F23 | 1 | 0.215 0.964 0.390 | 7 | 7.790 | -0.790 | 14.19 | 1.50 | 0.00 |
| F24 | 1 | 0.297 0.011 0.099 | 7 | 7.793 | -0.793 | 14.16 | 1.50 | 0.00 |

For an error bar the charges were found again in r²SCAN with lighter settings: 500 eV, a 2×1×1 mesh, a grid of 80×120×192 points and no rVV10.

```
* Integrated atomic properties
# Integrable properties 1 to 4
# Id   cp   ncp   Name  Z   mult     Volume            Pop             Lap          electrons
  1    1    1      F    9   --   8.34591360E+01  9.68606848E+00  2.05139329E-01  7.72434909E+00
  2    2    2      F    9   --   8.31754378E+01  9.67966058E+00  2.31243867E-01  7.72727738E+00
  3    3    3      F    9   --   8.56413119E+01  9.70431487E+00  3.79117556E-01  7.76963854E+00
  4    4    4      F    9   --   8.60321608E+01  9.72376121E+00  7.04611854E-01  7.77129591E+00
  5    5    5      F    9   --   9.94931336E+01  9.71382678E+00  1.00424077E-01  7.71726854E+00
  6    6    6      F    9   --   9.99988052E+01  9.67460502E+00  2.15006465E-01  7.71857093E+00
  7    7    7      F    9   --   8.73120936E+01  9.79252525E+00  1.13539537E-01  7.76203118E+00
  8    8    8      F    9   --   8.69818350E+01  9.76525515E+00  5.00526247E-01  7.76129920E+00
  9    9    9      F    9   --   9.70198667E+01  9.79000483E+00  1.50756635E+00  7.76124716E+00
  10   10   10     F    9   --   9.66534340E+01  9.71123505E+00  1.98752979E+00  7.75952162E+00
  11   11   11     F    9   --   9.51297581E+01  9.92083657E+00  3.81506877E-01  7.78320007E+00
  12   12   12     F    9   --   9.53500118E+01  9.82475840E+00 -1.71393055E-01  7.78246447E+00
  13   13   13     F    9   --   8.61255202E+01  9.62016335E+00 -5.92983254E-02  7.71890315E+00
  14   14   14     F    9   --   8.48432244E+01  9.67499091E+00 -3.62598844E-01  7.71960140E+00
  15   15   15     F    9   --   8.00917161E+01  9.75159867E+00  4.14786486E-02  7.75524712E+00
  16   16   16     F    9   --   7.92805338E+01  9.97384678E+00  4.53216048E-01  7.75788429E+00
  17   17   17     F    9   --   8.09858540E+01  9.73922961E+00 -9.49093482E-03  7.73043998E+00
  18   18   18     F    9   --   8.05501237E+01  9.78846610E+00  5.15601032E-01  7.72979407E+00
  19   19   19     F    9   --   1.02563972E+02  9.70294743E+00  7.20889200E-02  7.78020836E+00
  20   20   20     F    9   --   1.04691047E+02  9.79658481E+00  5.01196193E-01  7.78442000E+00
  21   21   21     F    9   --   9.10200835E+01  9.80831762E+00 -2.35061430E+00  7.77168258E+00
  22   22   22     F    9   --   9.04007865E+01  9.79198986E+00 -1.92210999E+00  7.77173558E+00
  23   23   23     F    9   --   9.51349157E+01  9.85790679E+00  5.02827861E-01  7.78890791E+00
  24   24   24     F    9   --   9.49454561E+01  9.81689688E+00 -5.54185669E-01  7.79077450E+00
  25   25   25     Ga   31  --   4.44107073E+01  2.76331784E+01 -4.63564615E-02  1.08285180E+01
  26   26   26     Ga   31  --   4.44988420E+01  2.73827681E+01  4.41139618E-01  1.08470322E+01
  27   27   27     Ga   31  --   4.43401403E+01  2.78164555E+01 -2.08005772E-01  1.08279600E+01
  28   28   28     Ga   31  --   4.43228367E+01  2.75329284E+01  7.53934286E-01  1.08400085E+01
  29   29   29     Rh   45  --   1.13549453E+02  4.26357928E+01  5.24439723E-02  1.62918022E+01
  30   30   30     Rh   45  --   1.18759068E+02  4.26506352E+01 -4.35778268E-01  1.63495768E+01
  31   31   31     Rh   45  --   1.06334237E+02  4.26668916E+01  4.45288912E-02  1.62912067E+01
  32   32   32     Rh   45  --   1.06392352E+02  4.27170960E+01 -1.38950996E-01  1.62980130E+01
  33   33   33     Tl   81  --   1.70388922E+02  7.42002513E+01 -1.24387025E+00  1.41282851E+01
  34   34   34     Tl   81  --   1.75584744E+02  7.65515281E+01 -1.00107875E+00  1.41206858E+01
  35   35   35     Tl   81  --   1.88851872E+02  8.84034219E+01  7.77759633E-01  1.41230509E+01
  36   36   36     Tl   81  --   1.78728987E+02  7.83483721E+01  3.82428689E-01  1.41963724E+01
  37   37   37     Tl   81  --   1.88390990E+02  8.03983571E+01  2.81554584E-02  1.41187718E+01
  38   38   38     Tl   81  --   1.71136793E+02  8.04757477E+01 -1.73753162E+00  1.41309604E+01
  39   39   39     Tl   81  --   1.74895755E+02  7.43953967E+01 -1.11219083E+00  1.41184324E+01
  40   40   40     Tl   81  --   1.54206009E+02  8.60175050E+01  4.18903187E-01  1.43500736E+01
  41    --   --    ??   --  --   1.21809336E+00  1.14714921E-03  2.39426871E-02  1.14334914E-03
  42    --   --    ??   --  --   3.00073103E-01  3.48015154E-04  1.75969935E-02  3.47036085E-04
------------------------------------------------------------------------------------------------
  Sum                            4.19319009E+03  1.15413761E+03 -8.30429475E-13  4.08000003E+02
```

critic2 took 5.4 s, reading the grids included, with 16 threads (AMD EPYC).

Then they were found with those settings in the hybrid HSE06.

```
       N       E                     dE             d eps       ncg     rms          rms(c)
DAV:   1    -0.218401716767E+03   -0.21840E+03   -0.56396E+00  2768   0.138E+01    0.367E+00
DAV:   2    -0.218519196756E+03   -0.11748E+00   -0.73751E-01  2648   0.485E+00    0.295E+00
DAV:   3    -0.218524148609E+03   -0.49519E-02   -0.73937E-02  3184   0.127E+00    0.251E+00
DAV:   4    -0.218520664090E+03    0.34845E-02   -0.64306E-03  1536   0.425E-01    0.193E+00
DAV:   5    -0.218518352571E+03    0.23115E-02   -0.20778E-03  1152   0.277E-01    0.146E+00
DAV:   6    -0.218517153003E+03    0.11996E-02   -0.13848E-03  1080   0.233E-01    0.110E+00
DAV:   7    -0.218516577677E+03    0.57533E-03   -0.13915E-03  1120   0.211E-01    0.832E-01
DAV:   8    -0.218516302236E+03    0.27544E-03   -0.99640E-04  1056   0.215E-01    0.630E-01
DAV:   9    -0.218516184824E+03    0.11741E-03   -0.87508E-04  1024   0.180E-01    0.479E-01
DAV:  10    -0.218516147337E+03    0.37488E-04   -0.71816E-04  1008   0.174E-01    0.365E-01
DAV:  11    -0.218516147169E+03    0.16757E-06   -0.60147E-04  1008   0.152E-01    0.280E-01
DAV:  12    -0.218516163644E+03   -0.16475E-04   -0.48487E-04   976   0.143E-01    0.215E-01
DAV:  13    -0.218516185353E+03   -0.21709E-04   -0.39265E-04   960   0.125E-01    0.167E-01
DAV:  14    -0.218516207323E+03   -0.21970E-04   -0.31322E-04   960   0.114E-01
   1 F= -.21851621E+03 E0= -.21851621E+03  d E =-.437615E-64  mag=     0.0000
```

```
* Integrated atomic properties
# Integrable properties 1 to 4
# Id   cp   ncp   Name  Z   mult     Volume            Pop             Lap          electrons
  1    1    1      F    9   --   8.37723361E+01  9.70051615E+00  2.17128649E-01  7.73858795E+00
  2    2    2      F    9   --   8.35072563E+01  9.69417529E+00  2.80444761E-01  7.74161034E+00
  3    3    3      F    9   --   8.60224711E+01  9.71913298E+00  3.54833116E-01  7.78389748E+00
  4    4    4      F    9   --   8.64194687E+01  9.73855255E+00  6.69023245E-01  7.78556969E+00
  5    5    5      F    9   --   9.99425117E+01  9.72778520E+00 -5.09726400E-02  7.73111844E+00
  6    6    6      F    9   --   1.00457880E+02  9.68865863E+00  7.51350150E-02  7.73255638E+00
  7    7    7      F    9   --   8.76408045E+01  9.80670226E+00  1.38332525E-01  7.77532824E+00
  8    8    8      F    9   --   8.73096988E+01  9.77945233E+00  5.24538627E-01  7.77464528E+00
  9    9    9      F    9   --   9.74990419E+01  9.80281078E+00  1.57430769E+00  7.77442229E+00
  10   10   10     F    9   --   9.71039339E+01  9.72397836E+00  2.07367854E+00  7.77256866E+00
  11   11   11     F    9   --   9.54813109E+01  9.93524316E+00  3.22187350E-01  7.79683692E+00
  12   12   12     F    9   --   9.57152557E+01  9.83907205E+00 -2.78054422E-01  7.79599241E+00
  13   13   13     F    9   --   8.63584014E+01  9.63330966E+00 -2.37956020E-02  7.73135231E+00
  14   14   14     F    9   --   8.50692541E+01  9.68813031E+00 -4.07674123E-01  7.73207328E+00
  15   15   15     F    9   --   8.03574378E+01  9.76438629E+00  4.13269493E-02  7.76804106E+00
  16   16   16     F    9   --   7.95590392E+01  9.98640300E+00  4.39754213E-01  7.77056957E+00
  17   17   17     F    9   --   8.12812976E+01  9.75434030E+00 -6.79336500E-02  7.74512617E+00
  18   18   18     F    9   --   8.08485728E+01  9.80366899E+00  5.50343636E-01  7.74457538E+00
  19   19   19     F    9   --   1.03112696E+02  9.71655910E+00  7.24031772E-02  7.79438644E+00
  20   20   20     F    9   --   1.05310390E+02  9.81046143E+00  4.88071191E-01  7.79891957E+00
  21   21   21     F    9   --   9.13704083E+01  9.82095545E+00 -2.40707644E+00  7.78419771E+00
  22   22   22     F    9   --   9.07527718E+01  9.80464678E+00 -1.99081344E+00  7.78426745E+00
  23   23   23     F    9   --   9.55885564E+01  9.87322587E+00  4.01618052E-01  7.80455019E+00
  24   24   24     F    9   --   9.54066751E+01  9.83263670E+00 -4.87554256E-01  7.80679728E+00
  25   25   25     Ga   31  --   4.38975202E+01  2.76126246E+01 -4.68768894E-02  1.08079523E+01
  26   26   26     Ga   31  --   4.40107257E+01  2.73628210E+01  4.44456115E-01  1.08266068E+01
  27   27   27     Ga   31  --   4.38320170E+01  2.77959587E+01 -2.11394585E-01  1.08074336E+01
  28   28   28     Ga   31  --   4.38239247E+01  2.75131453E+01  7.81795172E-01  1.08203891E+01
  29   29   29     Rh   45  --   1.13227702E+02  4.26271791E+01  4.48951468E-02  1.62836954E+01
  30   30   30     Rh   45  --   1.18434598E+02  4.26449219E+01 -4.28739102E-01  1.63449762E+01
  31   31   31     Rh   45  --   1.06216961E+02  4.26625441E+01  6.26471776E-02  1.62849292E+01
  32   32   32     Rh   45  --   1.06283278E+02  4.27120703E+01 -1.69512564E-01  1.62920997E+01
  33   33   33     Tl   81  --   1.69719471E+02  7.41740878E+01 -1.29185519E+00  1.41027370E+01
  34   34   34     Tl   81  --   1.74932097E+02  7.65268661E+01 -6.89668306E-01  1.40973811E+01
  35   35   35     Tl   81  --   1.88334577E+02  8.83793890E+01  7.81840756E-01  1.40993700E+01
  36   36   36     Tl   81  --   1.76971299E+02  7.83050461E+01  2.87006363E-01  1.41551570E+01
  37   37   37     Tl   81  --   1.87819608E+02  8.03741885E+01 -5.60889331E-03  1.40948902E+01
  38   38   38     Tl   81  --   1.70478451E+02  8.04494223E+01 -1.65019100E+00  1.41053097E+01
  39   39   39     Tl   81  --   1.74253915E+02  7.43703628E+01 -9.28517995E-01  1.40947611E+01
  40   40   40     Tl   81  --   1.53200999E+02  8.59807173E+01  4.54860849E-01  1.43127265E+01
  41    --   --    ??   --  --   1.28083435E+00  1.09612743E-03  2.44686713E-02  1.10924635E-03
  42    --   --    ??   --  --   3.08140113E-01  3.27854735E-04  1.71296697E-02  3.31034222E-04
  43    --   --    ??   --  --   2.76502977E-01  1.54423039E-04  1.40124441E-02  1.57581844E-04
------------------------------------------------------------------------------------------------
  Sum                            4.19319009E+03  1.15413773E+03 -1.67647909E-11  4.08000003E+02
```

The error bar is the root of the sum of the squares of the two changes in each element's mean. It covers the settings and the choice between these two functionals, and not the choice of how to divide space.

| Element | First run (e) | Lighter settings (e) | HSE06 (e) | ± |
| --- | --- | --- | --- | --- |
| Tl | +0.841 | +0.839 | +0.867 | 0.028 |
| Ga | +2.167 | +2.164 | +2.184 | 0.020 |
| Rh | +0.689 | +0.692 | +0.699 | 0.007 |
| F | -0.756 | -0.756 | -0.770 | 0.014 |

Hirshfeld's rule divides space otherwise. It shares the density at each point among the atoms in proportion to their free, neutral densities, and usually gives smaller charges. Here it was applied to the smooth valence density of the first run.

```
* Integrated atomic properties
# Integrable properties 1 to 4
# Id   cp   ncp   Name  Z   mult     Volume            Pop             Lap          electrons
  1    1    1      F    9   --   5.80149277E+01  9.21495082E+00 -2.17701426E+00  7.19184796E+00
  2    2    2      F    9   --   5.78245245E+01  9.19803820E+00 -2.18221934E+00  7.19361902E+00
  3    3    3      F    9   --   5.95426609E+01  9.28147964E+00 -2.12827121E+00  7.23506686E+00
  4    4    4      F    9   --   5.97089579E+01  9.24294308E+00 -2.12665452E+00  7.23650953E+00
  5    5    5      F    9   --   6.53460680E+01  9.18313382E+00 -2.08843482E+00  7.19408101E+00
  6    6    6      F    9   --   6.53577946E+01  9.25439051E+00 -2.09770210E+00  7.19503867E+00
  7    7    7      F    9   --   6.07633175E+01  9.23435758E+00 -2.09957696E+00  7.22844605E+00
  8    8    8      F    9   --   6.06057721E+01  9.24123213E+00 -2.10430888E+00  7.22716751E+00
  9    9    9      F    9   --   6.50062915E+01  9.28602966E+00 -2.00911864E+00  7.24490024E+00
  10   10   10     F    9   --   6.51366239E+01  9.27609803E+00 -1.99966892E+00  7.24554837E+00
  11   11   11     F    9   --   6.49177602E+01  9.25380125E+00 -1.98594035E+00  7.27210185E+00
  12   12   12     F    9   --   6.49951277E+01  9.26642397E+00 -1.98644931E+00  7.27156840E+00
  13   13   13     F    9   --   5.96319715E+01  9.15893572E+00 -2.14685700E+00  7.18993132E+00
  14   14   14     F    9   --   5.89044209E+01  9.44024708E+00 -2.17921288E+00  7.18853814E+00
  15   15   15     F    9   --   5.58003860E+01  9.19195739E+00 -2.20723235E+00  7.20987783E+00
  16   16   16     F    9   --   5.54234024E+01  9.18386434E+00 -2.21803955E+00  7.20886618E+00
  17   17   17     F    9   --   5.70396323E+01  9.17778543E+00 -2.19599541E+00  7.19362465E+00
  18   18   18     F    9   --   5.69305659E+01  9.22159078E+00 -2.19887884E+00  7.19434591E+00
  19   19   19     F    9   --   6.73224721E+01  9.27564396E+00 -1.96642988E+00  7.27322662E+00
  20   20   20     F    9   --   6.87587997E+01  9.32869726E+00 -1.92531493E+00  7.28414374E+00
  21   21   21     F    9   --   6.25082974E+01  9.21909730E+00 -2.04586305E+00  7.24698514E+00
  22   22   22     F    9   --   6.21278869E+01  9.28336591E+00 -2.06119863E+00  7.24460803E+00
  23   23   23     F    9   --   6.33229650E+01  9.24666749E+00 -2.07972465E+00  7.26135774E+00
  24   24   24     F    9   --   6.31906161E+01  9.21939312E+00 -2.07776734E+00  7.26372693E+00
  25   25   25     Ga   31  --   1.20923918E+02  2.94004494E+01  6.02288141E+00  1.25132303E+01
  26   26   26     Ga   31  --   1.14070150E+02  2.95221701E+01  6.01354948E+00  1.25471605E+01
  27   27   27     Ga   31  --   1.20866369E+02  2.93515173E+01  6.03835592E+00  1.25136828E+01
  28   28   28     Ga   31  --   1.21872121E+02  2.98631070E+01  6.03326202E+00  1.25417365E+01
  29   29   29     Rh   45  --   1.44059788E+02  4.36090462E+01  2.34330305E+00  1.68131673E+01
  30   30   30     Rh   45  --   1.47270826E+02  4.37331559E+01  2.18371125E+00  1.68275098E+01
  31   31   31     Rh   45  --   1.30264083E+02  4.43291349E+01  2.36416156E+00  1.68303176E+01
  32   32   32     Rh   45  --   1.30130239E+02  4.33150603E+01  2.35698584E+00  1.68329799E+01
  33   33   33     Tl   81  --   2.05942299E+02  8.24086021E+01  2.21552486E+00  1.46155668E+01
  34   34   34     Tl   81  --   2.14646302E+02  7.70999457E+01  2.28854892E+00  1.46191804E+01
  35   35   35     Tl   81  --   2.27370704E+02  7.59199839E+01  2.19256879E+00  1.46033687E+01
  36   36   36     Tl   81  --   2.14318145E+02  9.73163605E+01  1.87799421E+00  1.46586160E+01
  37   37   37     Tl   81  --   2.28139390E+02  7.57760336E+01  2.21530991E+00  1.46023833E+01
  38   38   38     Tl   81  --   2.05909225E+02  8.15043862E+01  2.18899774E+00  1.46118368E+01
  39   39   39     Tl   81  --   2.13460111E+02  8.07895087E+01  2.30093626E+00  1.46198471E+01
  40   40   40     Tl   81  --   1.75765177E+02  8.00483601E+01  1.65178263E+00  1.47542922E+01
------------------------------------------------------------------------------------------------
  Sum                            4.19319009E+03  1.16586695E+03 -3.34505756E-11  4.08000004E+02
```

critic2 took 23.0 s, reading the grids included, with 16 threads (AMD EPYC).

| Element | Valence | Mean N | Hirshfeld charge (e) | Bader charge (e) |
| --- | --- | --- | --- | --- |
| Tl | 15 | 14.636 | +0.364 | +0.841 |
| Ga | 13 | 12.529 | +0.471 | +2.167 |
| Rh | 17 | 16.826 | +0.174 | +0.689 |
| F | 7 | 7.229 | -0.229 | -0.756 |

The nominal charges are oxidation states that were assumed with the composition, and not calculated, so they need not be this structure's. Against them the mean Bader charges are Tl +0.84 for +1 (84%), Ga +2.17 for +1 (217%), Rh +0.69 for +3 (23%) and F -0.76 for -1 (76%).

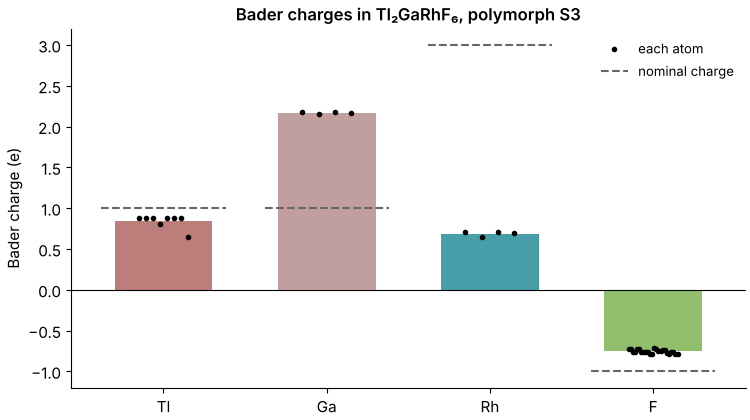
The Bader charge of each atom (dots) and each element's mean (bars), with the assumed nominal charges (dashed).

Neighbours are pairs with no third atom in the sphere that they span, and within 1.2 times either atom's nearest distance, with each distance scaled by the two covalent radii. A contact with under a fifth of the density of the densest one between the same elements is left out, as is one whose line dips twice. Along each pair's straight line the density of all electrons was interpolated, and its least value found. That lies close to the bond critical point of an unbent bond. It is low where closed shells touch, and higher where electrons are shared. Its place divides the distance into two radii.

| Pair | Distance (Å) | In the cell | Least density (e/Å³) | First radius (Å) | Second radius (Å) |
| --- | --- | --- | --- | --- | --- |
| Ga3–F10 | 1.847 | 1 | 0.739 | 0.91 | 0.94 |
| Ga1–F9 | 1.848 | 1 | 0.738 | 0.91 | 0.94 |
| Ga1–F22 | 1.854 | 1 | 0.722 | 0.89 | 0.96 |
| Ga3–F21 | 1.854 | 1 | 0.724 | 0.89 | 0.96 |
| Ga2–F11 | 1.867 | 1 | 0.702 | 0.90 | 0.97 |
| Ga2–F12 | 1.868 | 1 | 0.700 | 0.90 | 0.97 |
| Ga4–F15 | 1.885 | 1 | 0.656 | 0.92 | 0.96 |
| Ga4–F16 | 1.890 | 1 | 0.648 | 0.93 | 0.96 |
| Ga1–F5 | 1.893 | 1 | 0.648 | 0.91 | 0.98 |
| Ga3–F6 | 1.896 | 1 | 0.642 | 0.93 | 0.97 |
| Ga2–F7 | 1.901 | 1 | 0.641 | 0.93 | 0.97 |
| Ga4–F24 | 1.904 | 1 | 0.634 | 0.93 | 0.97 |
| Ga4–F23 | 1.904 | 1 | 0.633 | 0.93 | 0.97 |
| Ga2–F8 | 1.905 | 1 | 0.634 | 0.93 | 0.97 |
| Ga4–F20 | 1.907 | 1 | 0.635 | 0.92 | 0.99 |
| Ga1–F13 | 1.916 | 1 | 0.605 | 0.94 | 0.98 |
| Ga3–F14 | 1.918 | 1 | 0.601 | 0.94 | 0.98 |
| Ga3–F1 | 1.923 | 1 | 0.598 | 0.94 | 0.98 |
| Ga4–F19 | 1.923 | 1 | 0.606 | 0.94 | 0.98 |
| Ga1–F2 | 1.931 | 1 | 0.585 | 0.95 | 0.98 |
| Ga1–F18 | 1.954 | 1 | 0.552 | 0.96 | 1.00 |
| Ga2–F4 | 1.954 | 1 | 0.559 | 0.96 | 1.00 |
| Ga3–F17 | 1.954 | 1 | 0.552 | 0.96 | 1.00 |
| Ga2–F3 | 1.958 | 1 | 0.553 | 0.96 | 1.00 |
| Rh1–Rh2 | 2.502 | 1 | 0.568 | 1.25 | 1.25 |
| Rh3–Rh4 | 2.542 | 1 | 0.528 | 1.27 | 1.27 |
| Tl8–Rh3 | 2.539 | 1 | 0.546 | 1.29 | 1.24 |
| Tl8–Rh4 | 2.541 | 1 | 0.545 | 1.30 | 1.25 |
| Tl4–Rh2 | 2.588 | 1 | 0.493 | 1.32 | 1.27 |
| Tl4–Rh1 | 2.600 | 1 | 0.483 | 1.33 | 1.27 |
| Rh4–F14 | 2.044 | 1 | 0.540 | 1.04 | 1.00 |
| Rh1–F1 | 2.045 | 1 | 0.536 | 1.04 | 1.00 |
| Rh3–F13 | 2.047 | 1 | 0.536 | 1.04 | 1.00 |
| Rh2–F2 | 2.048 | 1 | 0.531 | 1.04 | 1.00 |
| Rh4–F18 | 2.051 | 1 | 0.532 | 1.05 | 1.00 |
| Rh1–F5 | 2.052 | 1 | 0.528 | 1.05 | 1.01 |
| Rh2–F6 | 2.052 | 1 | 0.528 | 1.05 | 1.01 |
| Rh3–F17 | 2.053 | 1 | 0.529 | 1.05 | 1.01 |
| Rh1–F15 | 2.188 | 1 | 0.392 | 1.14 | 1.05 |
| Rh2–F16 | 2.213 | 1 | 0.371 | 1.15 | 1.06 |
| Rh3–F3 | 2.260 | 1 | 0.353 | 1.18 | 1.08 |
| Rh4–F8 | 2.273 | 1 | 0.332 | 1.18 | 1.09 |
| Rh3–F7 | 2.282 | 1 | 0.325 | 1.19 | 1.10 |
| Rh4–F4 | 2.283 | 1 | 0.336 | 1.19 | 1.10 |
| Tl1–F10 | 2.543 | 1 | 0.225 | 1.37 | 1.17 |
| Tl6–F9 | 2.560 | 1 | 0.217 | 1.38 | 1.18 |
| Tl2–F16 | 2.571 | 1 | 0.212 | 1.39 | 1.18 |
| Tl5–F22 | 2.585 | 1 | 0.204 | 1.40 | 1.19 |
| Tl3–F21 | 2.596 | 1 | 0.199 | 1.40 | 1.19 |
| Tl7–F15 | 2.606 | 1 | 0.197 | 1.41 | 1.20 |
| Tl1–F23 | 2.633 | 1 | 0.185 | 1.42 | 1.21 |
| Tl2–F23 | 2.640 | 1 | 0.188 | 1.43 | 1.21 |
| Tl7–F24 | 2.674 | 1 | 0.175 | 1.44 | 1.23 |
| Tl6–F24 | 2.676 | 1 | 0.170 | 1.45 | 1.23 |
| Tl3–F8 | 2.687 | 1 | 0.165 | 1.45 | 1.24 |
| Tl7–F16 | 2.696 | 1 | 0.163 | 1.46 | 1.24 |
| Tl5–F7 | 2.710 | 1 | 0.158 | 1.46 | 1.25 |
| Tl3–F14 | 2.737 | 1 | 0.144 | 1.48 | 1.26 |
| Tl3–F12 | 2.753 | 1 | 0.147 | 1.49 | 1.27 |
| Tl2–F15 | 2.756 | 1 | 0.144 | 1.49 | 1.27 |
| Tl5–F11 | 2.763 | 1 | 0.144 | 1.49 | 1.27 |
| Tl5–F3 | 2.778 | 1 | 0.137 | 1.50 | 1.28 |
| Tl3–F4 | 2.782 | 1 | 0.135 | 1.50 | 1.28 |
| Tl2–F12 | 2.800 | 1 | 0.131 | 1.54 | 1.26 |
| Tl5–F13 | 2.800 | 1 | 0.125 | 1.51 | 1.29 |
| Tl7–F11 | 2.800 | 1 | 0.132 | 1.54 | 1.26 |
| Tl1–F17 | 2.802 | 1 | 0.130 | 1.51 | 1.29 |
| Tl7–F24 | 2.893 | 1 | 0.115 | 1.59 | 1.30 |
| Tl7–F20 | 2.937 | 1 | 0.102 | 1.59 | 1.35 |
| Tl1–Tl8 | 3.363 | 1 | 0.102 | 1.72 | 1.65 |
| Tl6–Tl8 | 3.370 | 1 | 0.100 | 1.72 | 1.65 |
| Tl2–Tl3 | 3.430 | 1 | 0.098 | 1.72 | 1.72 |
| Tl5–Tl6 | 3.491 | 1 | 0.083 | 1.75 | 1.75 |
| Tl1–Tl3 | 3.498 | 1 | 0.082 | 1.75 | 1.75 |
| Tl5–Tl7 | 3.522 | 1 | 0.082 | 1.76 | 1.76 |
| Tl1–Tl2 | 3.563 | 1 | 0.073 | 1.78 | 1.78 |
| Tl6–Tl7 | 3.635 | 1 | 0.064 | 1.82 | 1.82 |
| Tl6–Tl7 | 3.667 | 1 | 0.054 | 1.83 | 1.83 |

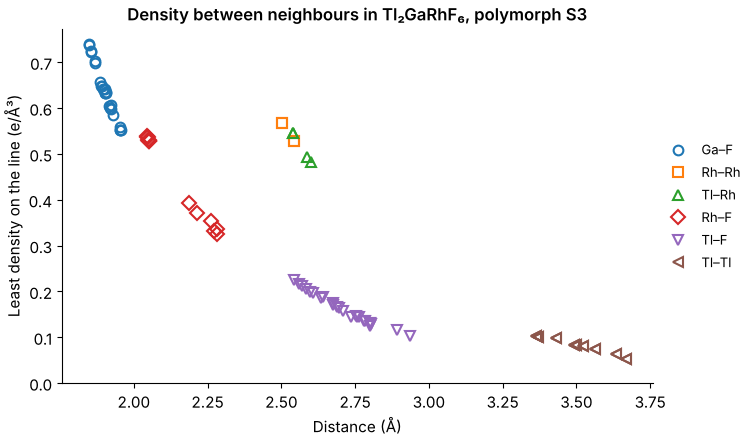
The least electron density on the straight line between each pair of neighbours, against their distance.

This is the density in e/Å³ along the densest contact of each pair of elements, against the share of the way from the first atom to the second.

| Share | Ga–F, 1.85 Å | Rh–Rh, 2.50 Å | Tl–Rh, 2.54 Å | Rh–F, 2.04 Å | Tl–F, 2.54 Å | Tl–Tl, 3.36 Å |
| --- | --- | --- | --- | --- | --- | --- |
| 0.15 | 52.9 | 14.2 | 29.6 | 28.9 | 29.4 | 13.2 |
| 0.20 | 25.3 | 8.04 | 12.9 | 11.9 | 12.9 | 4.72 |
| 0.25 | 10.6 | 4.21 | 5.83 | 7.44 | 5.95 | 1.75 |
| 0.30 | 4.45 | 2.11 | 2.65 | 4.13 | 2.7 | 0.743 |
| 0.35 | 2.04 | 1.17 | 1.36 | 2.12 | 1.28 | 0.361 |
| 0.40 | 1.12 | 0.77 | 0.836 | 1.11 | 0.661 | 0.198 |
| 0.45 | 0.793 | 0.61 | 0.624 | 0.679 | 0.377 | 0.126 |
| 0.50 | 0.746 | 0.568 | 0.549 | 0.544 | 0.253 | 0.102 |
| 0.55 | 0.879 | 0.609 | 0.569 | 0.587 | 0.226 | 0.117 |
| 0.60 | 1.21 | 0.768 | 0.709 | 0.789 | 0.284 | 0.179 |
| 0.65 | 1.79 | 1.17 | 1.08 | 1.21 | 0.453 | 0.332 |
| 0.70 | 2.75 | 2.11 | 1.97 | 1.97 | 0.84 | 0.707 |
| 0.75 | 4.33 | 4.21 | 4.01 | 3.3 | 1.67 | 1.72 |
| 0.80 | 6.74 | 8.04 | 7.83 | 5.55 | 3.37 | 4.7 |
| 0.85 | 9.96 | 14.2 | 13.8 | 8.86 | 6.63 | 13.1 |

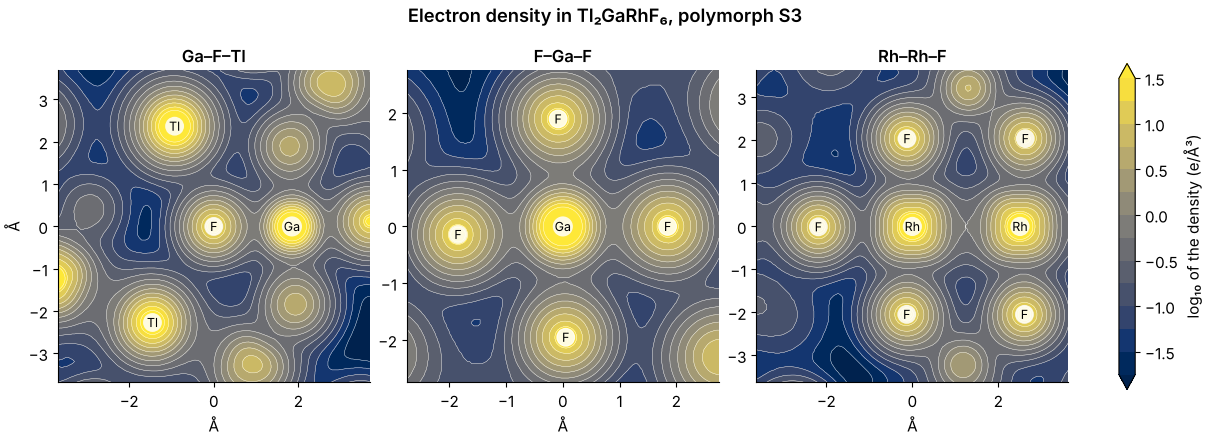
The density of all electrons in planes through Ga–F–Tl, F–Ga–F and Rh–Rh–F, with contours a quarter of a decade apart. Atoms within 0.35 Å of a plane are labelled.

The electron localisation function, ELF, is near 1 where electrons pair, 0.5 in a uniform gas, and near 0 between closed shells. It was found from the smooth valence orbitals, as the mean of the two spins', on a grid of 36×54×80 points, so it is only qualitative near a nucleus, and means nothing inside the cores. These are its values along the same lines.

| Share | Ga–F | Rh–Rh | Tl–Rh | Rh–F | Tl–F | Tl–Tl |
| --- | --- | --- | --- | --- | --- | --- |
| 0.25 | 0.04 | 0.47 | 0.15 | 0.55 | 0.15 | 0.34 |
| 0.30 | 0.10 | 0.35 | 0.25 | 0.44 | 0.22 | 0.44 |
| 0.35 | 0.15 | 0.28 | 0.38 | 0.27 | 0.33 | 0.42 |
| 0.40 | 0.16 | 0.30 | 0.44 | 0.13 | 0.34 | 0.32 |
| 0.45 | 0.15 | 0.40 | 0.43 | 0.07 | 0.22 | 0.18 |
| 0.50 | 0.22 | 0.46 | 0.39 | 0.07 | 0.10 | 0.09 |
| 0.55 | 0.43 | 0.40 | 0.32 | 0.20 | 0.08 | 0.12 |
| 0.60 | 0.66 | 0.30 | 0.24 | 0.51 | 0.19 | 0.22 |
| 0.65 | 0.79 | 0.28 | 0.24 | 0.75 | 0.47 | 0.33 |
| 0.70 | 0.81 | 0.35 | 0.33 | 0.82 | 0.73 | 0.39 |
| 0.75 | 0.79 | 0.47 | 0.47 | 0.82 | 0.83 | 0.31 |

| Pair | Mean ELF where the density is least |
| --- | --- |
| Ga–F | 0.16 |
| Rh–Rh | 0.46 |
| Tl–Rh | 0.38 |
| Rh–F | 0.08 |
| Tl–F | 0.06 |
| Tl–Tl | 0.07 |

Its maxima above 0.6 that lie over 0.45 Å from every nucleus mark bonding pairs, lone pairs, or the closed outer shell of an anion or a cation. One this close to a heavy atom can lie inside its core. In a void with almost no density the function is unreliable. Those over 0.5 Å beyond the nearest atom's covalent radius aren't listed. This is the highest beside each site.

| Nearest site | ELF | Fractional position | Distance (Å) | Next nearest | Its distance (Å) |
| --- | --- | --- | --- | --- | --- |
| F5 | 0.86 | 0.694 0.704 0.075 | 0.53 | Ga1 | 2.09 |
| F6 | 0.86 | 0.861 0.278 0.412 | 0.57 | Ga3 | 2.18 |
| F1 | 0.86 | 0.528 0.630 0.412 | 0.53 | Ga3 | 2.12 |
| F13 | 0.86 | 0.667 0.685 0.900 | 0.56 | Ga1 | 2.08 |
| F2 | 0.86 | 0.028 0.370 0.075 | 0.52 | Ga1 | 2.09 |
| F14 | 0.86 | 0.917 0.296 0.588 | 0.57 | Ga3 | 2.20 |
| F17 | 0.86 | 0.694 0.704 0.575 | 0.52 | Ga3 | 2.21 |
| F18 | 0.86 | 0.722 0.296 0.912 | 0.53 | Ga1 | 2.21 |
| F7 | 0.85 | 0.472 0.889 0.688 | 0.57 | Ga2 | 2.15 |
| F4 | 0.85 | 0.500 0.185 0.775 | 0.57 | Ga2 | 2.19 |
| F8 | 0.85 | 0.056 0.111 0.800 | 0.52 | Ga2 | 2.14 |
| F3 | 0.85 | 0.028 0.815 0.712 | 0.56 | Ga2 | 2.11 |
| F10 | 0.85 | 0.139 0.519 0.450 | 0.56 | Ga3 | 2.04 |
| F22 | 0.85 | 0.139 0.574 0.962 | 0.54 | Ga1 | 2.10 |
| F9 | 0.85 | 0.417 0.463 0.038 | 0.55 | Ga1 | 2.03 |
| F21 | 0.85 | 0.389 0.463 0.538 | 0.54 | Ga3 | 2.15 |
| F15 | 0.85 | 0.611 0.907 0.262 | 0.56 | Ga4 | 2.09 |
| F23 | 0.85 | 0.250 0.019 0.400 | 0.54 | Ga4 | 2.08 |
| F12 | 0.85 | 0.833 0.074 0.588 | 0.56 | Ga2 | 2.12 |
| F16 | 0.85 | 0.917 0.074 0.225 | 0.56 | Ga4 | 2.05 |
| F24 | 0.85 | 0.278 0.963 0.075 | 0.56 | Ga4 | 2.25 |
| F11 | 0.85 | 0.722 0.926 0.900 | 0.53 | Ga2 | 2.08 |
| F19 | 0.85 | 0.111 0.759 0.262 | 0.54 | Ga4 | 2.14 |
| F20 | 0.85 | 0.389 0.222 0.238 | 0.57 | Ga4 | 2.16 |
| Rh4 | 0.77 | 0.889 0.407 0.775 | 0.58 | F18 | 1.79 |
| Rh1 | 0.77 | 0.722 0.685 0.212 | 0.60 | F5 | 1.67 |
| Rh3 | 0.77 | 0.694 0.685 0.712 | 0.60 | F17 | 1.69 |
| Rh2 | 0.77 | 0.889 0.407 0.275 | 0.59 | F6 | 1.80 |

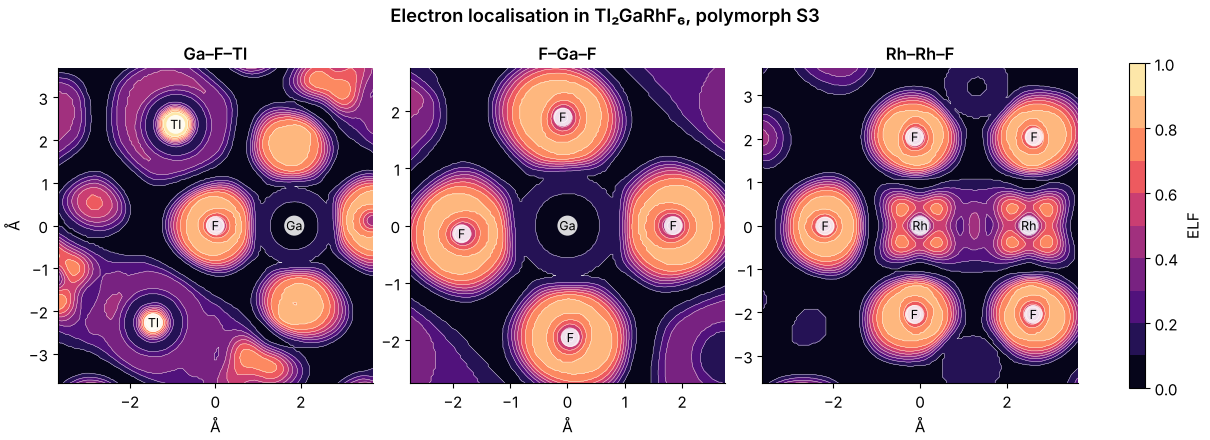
The electron localisation function of the valence electrons in planes through Ga–F–Tl, F–Ga–F and Rh–Rh–F. Atoms within 0.35 Å of a plane are labelled, and values inside their cores mean nothing. Any specks or ragged edges where the density is low are numerical noise.

VASP averages an electron's electrostatic energy in the smooth density over a small sphere round each nucleus. Between atoms of one element, a lower energy tends to bind the core electrons more tightly. It isn't a core level, which also feels exchange and correlation, and the true shape of the atom's own shells inside its sphere. So calculated core levels can split by more or less. These are VASP's values in eV, with the atoms in order of atomic number.

```
 average (electrostatic) potential at core
       1-120.4923       2-120.4742       3-119.7808       4-119.7818       5-120.4380
       6-120.4298       7-119.8540       8-119.8859       9-119.6879      10-119.6345
      11-119.2788      12-119.2905      13-120.4948      14-120.5286      15-120.0649
      16-120.0909      17-120.5884      18-120.5956      19-119.0651      20-118.9099
      21-119.7494      22-119.7980      23-119.5531      24-119.5326      25-118.4280
      26-118.0097      27-118.4061      28-117.9100      29-101.8292      30-101.6931
      31-102.0672      32-102.0570      33 -55.8318      34 -55.6037      35 -55.6863
      36 -55.7900      37 -55.6358      38 -55.8812      39 -55.5866      40 -56.1334
```

| Site | Energy at the core (eV) | Below the element's mean (eV) | Madelung potential of the Bader charges (V) | Of the nominal charges (V) |
| --- | --- | --- | --- | --- |
| Tl1 | -55.832 | +0.06 | -7.47 | -10.14 |
| Tl2 | -55.604 | -0.16 | -8.52 | -13.34 |
| Tl3 | -55.686 | -0.08 | -7.87 | -11.63 |
| Tl4 | -55.790 | +0.02 | -6.27 | -0.11 |
| Tl5 | -55.636 | -0.13 | -8.02 | -11.90 |
| Tl6 | -55.881 | +0.11 | -7.42 | -9.97 |
| Tl7 | -55.587 | -0.18 | -8.58 | -13.36 |
| Tl8 | -56.133 | +0.36 | -3.40 | +3.24 |
| Ga1 | -118.428 | +0.24 | -22.49 | -16.29 |
| Ga2 | -118.010 | -0.18 | -23.09 | -19.72 |
| Ga3 | -118.406 | +0.22 | -22.52 | -16.38 |
| Ga4 | -117.910 | -0.28 | -24.19 | -22.31 |
| Rh1 | -101.829 | -0.08 | -7.34 | -18.33 |
| Rh2 | -101.693 | -0.22 | -6.69 | -17.79 |
| Rh3 | -102.067 | +0.16 | -6.20 | -16.73 |
| Rh4 | -102.057 | +0.15 | -6.12 | -16.64 |
| F1 | -120.492 | +0.58 | +8.61 | +12.54 |
| F2 | -120.474 | +0.56 | +8.56 | +12.83 |
| F3 | -119.781 | -0.14 | +8.59 | +10.31 |
| F4 | -119.782 | -0.13 | +8.66 | +10.37 |
| F5 | -120.438 | +0.52 | +8.33 | +11.91 |
| F6 | -120.430 | +0.51 | +8.33 | +12.18 |
| F7 | -119.854 | -0.06 | +8.64 | +8.70 |
| F8 | -119.886 | -0.03 | +8.61 | +8.77 |
| F9 | -119.688 | -0.23 | +8.77 | +8.37 |
| F10 | -119.635 | -0.28 | +8.69 | +8.11 |
| F11 | -119.279 | -0.64 | +8.65 | +4.28 |
| F12 | -119.290 | -0.63 | +8.62 | +4.24 |
| F13 | -120.495 | +0.58 | +8.77 | +12.88 |
| F14 | -120.529 | +0.61 | +8.82 | +13.01 |
| F15 | -120.065 | +0.15 | +7.60 | +7.35 |
| F16 | -120.091 | +0.17 | +7.52 | +7.38 |
| F17 | -120.588 | +0.67 | +9.33 | +13.54 |
| F18 | -120.596 | +0.68 | +9.36 | +13.71 |
| F19 | -119.065 | -0.85 | +7.25 | +6.80 |
| F20 | -118.910 | -1.01 | +7.29 | +6.04 |
| F21 | -119.749 | -0.17 | +9.28 | +9.22 |
| F22 | -119.798 | -0.12 | +9.30 | +9.36 |
| F23 | -119.553 | -0.36 | +8.41 | +3.49 |
| F24 | -119.533 | -0.38 | +8.47 | +3.57 |

The Madelung potentials are Ewald sums over point charges at the other nuclei. A higher one binds electrons more tightly, but it leaves out the atom's own charge and the shapes of its neighbours, so it need not follow small shifts. Their energy, E = ½ Σ qV, is -5.27 eV per atom with the Bader charges and -7.12 with the nominal ones.

## Thermal expansion and heat capacity of polymorph S3

The phonons here are calculated in the learned interatomic potential that was used for the structure search.

A harmonic crystal doesn't expand. A real one does because its frequencies change with strain, so that straining it can lower the phonons' free energy at the cost of some elastic energy. Two routes are taken. The first expands to first order about the static structure, which gives every direction. The second finds the least of the free energy over several volumes, which also gives the bulk modulus against temperature, but it keeps the static shape of the cell at each volume. Neither includes the change of frequency that the phonons' own amplitudes bring.

### Polymorph S3

The structure (P1, 40 atoms) was taken from DFT and relaxed again in the learned potential, since phonons need a structure at rest in the forces that are used. Its volume went from 15.534 to 15.570 Å³ per atom, a change of 0.2%, and the furthest that an atom moved within the cell was 0.093 Å. The conventional cell is then a = 5.543, b = 8.633 and c = 13.168 Å, with α = 85.8°, β = 82.4° and γ = 88.2°.

The force constants come from moving each of the 40 atoms of the primitive cell by ±0.02 Å along three axes, in a supercell of 2800 atoms whose shortest repeat is 38.1 Å. On a mesh of 12×8×4 wave vectors, which avoids Γ, the frequencies reach 17.69 THz and average 6.98 THz. The lowest is 0.19 THz, so none is imaginary.

The mesh's modes are spread as follows, per atom of the crystal. Each mode is divided among the elements by their shares of its kinetic energy.

| Frequency (THz) | All | F | Ga | Rh | Tl |
| --- | --- | --- | --- | --- | --- |
| 0.00 to 0.59 | 0.0259 | 0.0033 | 0.0017 | 0.0022 | 0.0187 |
| 0.59 to 1.18 | 0.2014 | 0.0145 | 0.0065 | 0.0068 | 0.1735 |
| 1.18 to 1.77 | 0.2250 | 0.0232 | 0.0096 | 0.0128 | 0.1794 |
| 1.77 to 2.36 | 0.1919 | 0.0335 | 0.0112 | 0.0153 | 0.1321 |
| 2.36 to 2.95 | 0.1405 | 0.0680 | 0.0216 | 0.0133 | 0.0376 |
| 2.95 to 3.54 | 0.1452 | 0.0873 | 0.0230 | 0.0169 | 0.0180 |
| 3.54 to 4.13 | 0.1358 | 0.0861 | 0.0184 | 0.0206 | 0.0106 |
| 4.13 to 4.72 | 0.1142 | 0.0734 | 0.0087 | 0.0270 | 0.0051 |
| 4.72 to 5.31 | 0.0980 | 0.0573 | 0.0081 | 0.0303 | 0.0023 |
| 5.31 to 5.90 | 0.1285 | 0.0922 | 0.0097 | 0.0229 | 0.0036 |
| 5.90 to 6.49 | 0.1169 | 0.0752 | 0.0060 | 0.0270 | 0.0087 |
| 6.49 to 7.08 | 0.0922 | 0.0590 | 0.0089 | 0.0197 | 0.0046 |
| 7.08 to 7.66 | 0.1245 | 0.0834 | 0.0152 | 0.0237 | 0.0022 |
| 7.66 to 8.25 | 0.1896 | 0.1479 | 0.0252 | 0.0148 | 0.0017 |
| 8.25 to 8.84 | 0.1535 | 0.1168 | 0.0290 | 0.0067 | 0.0009 |
| 8.84 to 9.43 | 0.0624 | 0.0509 | 0.0081 | 0.0031 | 0.0003 |
| 9.43 to 10.02 | 0.1048 | 0.0916 | 0.0074 | 0.0057 | 0.0002 |
| 10.02 to 10.61 | 0.0660 | 0.0593 | 0.0032 | 0.0034 | 0.0002 |
| 10.61 to 11.20 | 0.0527 | 0.0439 | 0.0051 | 0.0037 | 0.0001 |
| 11.20 to 11.79 | 0.1061 | 0.0844 | 0.0136 | 0.0080 | 0.0001 |
| 11.79 to 12.38 | 0.0497 | 0.0411 | 0.0071 | 0.0015 | 0.0001 |
| 12.97 to 13.56 | 0.0750 | 0.0654 | 0.0067 | 0.0029 | 0.0000 |
| 13.56 to 14.15 | 0.0727 | 0.0610 | 0.0061 | 0.0056 | 0.0000 |
| 14.15 to 14.74 | 0.0273 | 0.0206 | 0.0066 | 0.0001 | 0.0000 |
| 14.74 to 15.33 | 0.0473 | 0.0403 | 0.0055 | 0.0015 | 0.0000 |
| 15.33 to 15.92 | 0.1173 | 0.1022 | 0.0123 | 0.0029 | 0.0000 |
| 15.92 to 16.51 | 0.0576 | 0.0449 | 0.0125 | 0.0001 | 0.0000 |
| 16.51 to 17.10 | 0.0279 | 0.0247 | 0.0030 | 0.0002 | 0.0000 |
| 17.10 to 17.69 | 0.0500 | 0.0485 | 0.0002 | 0.0013 | 0.0000 |

#### Heat capacity and entropy

With x = hν/kT, a mode adds k·x²eˣ/(eˣ − 1)² to the heat capacity, k[x/(eˣ − 1) − ln(1 − e⁻ˣ)] to the entropy, and hν/2 + kT ln(1 − e⁻ˣ) to the free energy. These are averaged over the mesh, and given per atom. The mean square frequency is 71.15 THz², which corresponds to a Debye temperature of (h/k)·√(5⟨ν²⟩/3) = 523 K.

| T (K) | Free energy (meV) | Energy (meV) | Entropy (k) | Cv (k) | Cv (J/(g K)) |
| --- | --- | --- | --- | --- | --- |
| 0 | 43.33 | 43.33 | 0.0000 | 0.0000 | 0.0000 |
| 30 | 43.05 | 43.86 | 0.3145 | 0.5040 | 0.0603 |
| 40 | 42.70 | 44.37 | 0.4846 | 0.6836 | 0.0817 |
| 50 | 42.21 | 45.03 | 0.6549 | 0.8473 | 0.1013 |
| 75 | 40.35 | 47.26 | 1.0695 | 1.2136 | 0.1451 |
| 100 | 37.62 | 50.22 | 1.4628 | 1.5265 | 0.1825 |
| 125 | 34.07 | 53.80 | 1.8323 | 1.7859 | 0.2135 |
| 150 | 29.74 | 57.88 | 2.1772 | 1.9964 | 0.2387 |
| 200 | 18.99 | 67.19 | 2.7964 | 2.3002 | 0.2750 |
| 250 | 5.76 | 77.55 | 3.3322 | 2.4951 | 0.2983 |
| 300 | −9.62 | 88.60 | 3.7992 | 2.6231 | 0.3136 |
| 350 | −26.89 | 100.10 | 4.2105 | 2.7099 | 0.3240 |
| 400 | −45.84 | 111.91 | 4.5765 | 2.7708 | 0.3313 |
| 450 | −66.28 | 123.95 | 4.9056 | 2.8149 | 0.3366 |
| 500 | −88.07 | 136.15 | 5.2039 | 2.8476 | 0.3405 |
| 600 | −135.23 | 160.90 | 5.7273 | 2.8918 | 0.3458 |
| 700 | −186.56 | 185.94 | 6.1753 | 2.9195 | 0.3491 |
| 800 | −241.50 | 211.19 | 6.5665 | 2.9378 | 0.3513 |
| 900 | −299.60 | 236.56 | 6.9133 | 2.9506 | 0.3528 |
| 1000 | −360.54 | 262.03 | 7.2246 | 2.9598 | 0.3539 |

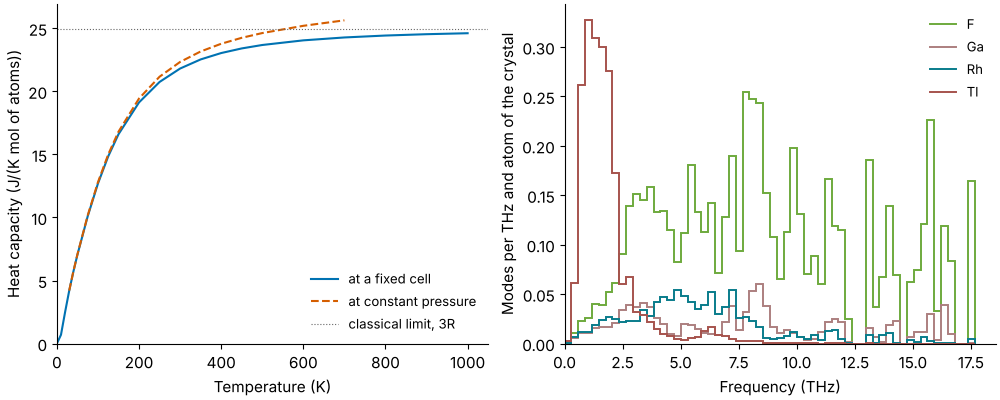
The lattice's heat capacity in S3 (left), and the density of the phonons from which it comes, divided among the elements by their shares of each mode's kinetic energy (right). The curve at constant pressure ends before the strain from warming passes 1.7% in the mean or 3% in one direction.

#### Stiffness

The cell was strained by ±0.6% in each of the six Voigt directions, with shears as engineering strains, and its atoms were relaxed each time. x, y and z are the Cartesian axes in which the conventional cell's unit vectors are a = (1.000, 0.000, 0.000), b = (0.031, 1.000, 0.000), c = (0.132, 0.069, 0.989). Stresses are in GPa, and positive in tension.

| Strain | xx | yy | zz | yz | xz | xy | Energy (meV/atom) | Largest shift (Å) |
| --- | --- | --- | --- | --- | --- | --- | --- | --- |
| +xx | 0.384 | 0.177 | 0.165 | −0.007 | −0.006 | 0.018 | 0.114 | 0.017 |
| −xx | −0.398 | −0.185 | −0.170 | 0.008 | 0.008 | −0.021 | 0.117 | 0.018 |
| +yy | 0.173 | 0.436 | 0.180 | 0.014 | −0.004 | 0.006 | 0.130 | 0.030 |
| −yy | −0.190 | −0.467 | −0.188 | −0.015 | 0.006 | −0.004 | 0.136 | 0.028 |
| +zz | 0.161 | 0.179 | 0.688 | 0.031 | 0.028 | −0.011 | 0.204 | 0.029 |
| −zz | −0.175 | −0.190 | −0.721 | −0.039 | −0.022 | 0.013 | 0.210 | 0.021 |
| +yz | −0.008 | 0.016 | 0.035 | 0.083 | 0.007 | 0.005 | 0.025 | 0.019 |
| −yz | 0.008 | −0.014 | −0.036 | −0.082 | −0.007 | −0.004 | 0.025 | 0.019 |
| +xz | −0.007 | −0.004 | 0.023 | 0.006 | 0.104 | 0.000 | 0.032 | 0.014 |
| −xz | 0.005 | 0.005 | −0.026 | −0.007 | −0.100 | 0.000 | 0.029 | 0.015 |
| +xy | 0.019 | 0.003 | −0.013 | 0.004 | 0.000 | 0.085 | 0.026 | 0.017 |
| −xy | −0.019 | −0.004 | 0.013 | −0.004 | 0.000 | −0.084 | 0.026 | 0.016 |

Each column of the stiffness is the difference between two such stresses over 0.012. So C₁₁ = (0.384 − (−0.398))/0.012 = 65.2 GPa. Making the matrix symmetric and giving it the relaxed structure's symmetry changes no entry by more than 0.2 GPa.

| C (GPa) | xx | yy | zz | yz | xz | xy |
| --- | --- | --- | --- | --- | --- | --- |
| xx | 65.2 | 30.2 | 28.0 | −1.3 | −1.1 | 3.3 |
| yy | 30.2 | 75.2 | 30.7 | 2.5 | −0.8 | 0.7 |
| zz | 28.0 | 30.7 | 117.4 | 5.9 | 4.2 | −2.1 |
| yz | −1.3 | 2.5 | 5.9 | 13.7 | 1.1 | 0.8 |
| xz | −1.1 | −0.8 | 4.2 | 1.1 | 17.1 | 0.0 |
| xy | 3.3 | 0.7 | −2.1 | 0.8 | 0.0 | 14.1 |

Its least eigenvalue is 12.2 GPa, so it resists every strain. Its inverse is the compliance S, and one over the sum of S's upper left nine entries is the static bulk modulus under even pressure, 45.7 GPa.

#### Grüneisen parameters

The force constants were calculated again in each of the twelve strained cells. A mode with eigenvector e and angular frequency ω then has γᵢ = −⟨e|∂D/∂εᵢ|e⟩/(2ω²) = −∂ln ω/∂εᵢ, where D is the dynamical matrix, and its volume parameter is the mean of γ along x, y and z. The optical modes at Γ are these. Modes within 0.005 THz share their mean. No separate long-range electric term is added to the phonons, so the splitting of longitudinal from transverse optical modes is missing at Γ and rough near it.

| Mode | THz | Mostly | γ xx | γ yy | γ zz | γ volume |
| --- | --- | --- | --- | --- | --- | --- |
| 4 | 0.49 | Tl 65% | 14.82 | 3.64 | 11.10 | 9.86 |
| 5 | 0.63 | Tl 90% | 3.00 | −1.04 | 13.36 | 5.11 |
| 6 | 0.72 | Tl 90% | 3.23 | 0.05 | 6.43 | 3.24 |
| 7 | 0.87 | Tl 89% | 1.01 | 1.93 | 0.42 | 1.12 |
| 8 | 0.92 | Tl 82% | 4.04 | 1.92 | 2.97 | 2.97 |
| 9 | 1.08 | Tl 83% | 1.77 | 0.40 | 0.00 | 0.72 |
| 10 | 1.11 | Tl 76% | 3.53 | 2.80 | 0.90 | 2.41 |
| 11 | 1.19 | Tl 93% | 2.82 | 1.53 | 2.80 | 2.39 |
| 12 | 1.21 | Tl 81% | 1.75 | 2.23 | 1.41 | 1.80 |
| 13 | 1.31 | Tl 58% | 1.13 | 0.81 | 0.35 | 0.76 |
| 14 | 1.32 | Tl 61% | 2.12 | 0.22 | 2.36 | 1.56 |
| 15 | 1.37 | Tl 69% | 0.34 | 0.49 | 2.80 | 1.21 |
| 16 | 1.47 | Tl 85% | 3.01 | 2.98 | 2.78 | 2.92 |
| 17 | 1.56 | Tl 71% | 2.34 | 5.02 | 2.73 | 3.36 |
| 18 | 1.65 | Tl 76% | 2.45 | 2.42 | 2.55 | 2.47 |
| 19 | 1.69 | Tl 80% | 1.18 | 1.21 | 1.41 | 1.26 |
| 20 | 1.78 | Tl 73% | 2.48 | 4.16 | 2.10 | 2.91 |
| 21 | 1.81 | Tl 89% | 2.36 | 2.22 | 2.72 | 2.43 |
| 22 | 1.86 | Tl 82% | 1.91 | 2.15 | 2.41 | 2.16 |
| 23 | 1.88 | Tl 89% | 1.48 | 2.37 | 2.10 | 1.98 |
| 24 | 2.11 | Tl 68% | 2.33 | 2.15 | 2.89 | 2.45 |
| 25 | 2.16 | Tl 75% | 2.13 | 2.45 | 2.22 | 2.27 |
| 26 | 2.16 | Tl 74% | 1.73 | 2.33 | 2.66 | 2.24 |
| 27 | 2.34 | F 49% | 1.46 | 0.95 | 0.90 | 1.10 |
| 28 | 2.43 | Tl 42% | 2.56 | 1.30 | 2.43 | 2.09 |
| 29 | 2.62 | Tl 48% | 1.10 | 0.77 | 1.77 | 1.22 |
| 30 | 2.73 | Tl 40% | 2.27 | 0.87 | 2.35 | 1.83 |
| 31 | 2.89 | F 70% | 1.67 | 2.15 | 0.72 | 1.51 |
| 32 | 2.94 | F 51% | 1.14 | 1.33 | 1.33 | 1.27 |
| 33 | 3.04 | F 76% | 1.00 | 0.69 | −0.48 | 0.40 |
| 34 | 3.12 | F 49% | 1.57 | 0.98 | 2.07 | 1.54 |
| 35 | 3.18 | F 66% | 2.21 | 0.99 | 0.65 | 1.28 |
| 36 | 3.46 | F 74% | 1.38 | 1.40 | 0.39 | 1.06 |
| 37 | 3.58 | F 72% | 0.78 | 1.19 | 0.85 | 0.94 |
| 38 | 3.61 | F 61% | 1.21 | 0.94 | 1.32 | 1.16 |
| 39 | 3.63 | F 55% | 1.08 | 1.61 | 1.23 | 1.30 |
| 40 | 3.76 | F 77% | 2.60 | 2.49 | 0.81 | 1.96 |
| 41 | 3.96 | F 48% | 0.58 | 0.95 | 0.88 | 0.80 |
| 42 | 4.09 | F 51% | 0.64 | 1.30 | 0.07 | 0.67 |
| 43 | 4.12 | F 76% | 1.18 | 1.89 | 0.14 | 1.07 |
| 44 | 4.21 | F 88% | 1.90 | 1.60 | 0.40 | 1.30 |
| 45 | 4.24 | F 55% | 0.39 | 0.94 | −0.13 | 0.40 |
| 46 | 4.48 | F 73% | 1.04 | 0.94 | 1.05 | 1.01 |
| 47 | 4.54 | F 63% | 0.79 | 0.83 | 1.17 | 0.93 |
| 48 | 4.84 | F 61% | 0.29 | 0.70 | 1.31 | 0.76 |
| 49 | 4.96 | F 55% | 0.97 | 0.54 | 0.94 | 0.82 |
| 50 | 4.99 | F 54% | 0.93 | 0.62 | 0.65 | 0.73 |
| 51 | 5.04 | F 47% | 0.49 | 1.11 | 0.69 | 0.76 |
| 52 | 5.25 | F 85% | 0.67 | 1.11 | 0.91 | 0.90 |
| 53 | 5.42 | F 77% | 1.25 | 1.12 | 0.30 | 0.89 |
| 54 | 5.51 | F 77% | 0.61 | 0.76 | 0.33 | 0.57 |
| 55 | 5.69 | Rh 47% | 0.61 | 0.88 | 0.71 | 0.73 |
| 56 | 5.83 | F 86% | 0.69 | 1.02 | 0.68 | 0.80 |
| 57 | 6.01 | F 74% | 0.81 | 2.16 | 0.73 | 1.23 |
| 58 | 6.06 | F 67% | 0.56 | 1.45 | 0.81 | 0.94 |
| 59 | 6.14 | Rh 45% | 1.16 | 0.21 | 0.33 | 0.57 |
| 60 | 6.31 | F 96% | 0.41 | 0.86 | 0.50 | 0.59 |
| 61 | 6.54 | Rh 49% | 0.76 | 1.12 | 0.19 | 0.69 |
| 62 | 6.57 | F 81% | 0.90 | 0.69 | 0.59 | 0.73 |
| 63 | 6.67 | Rh 34% | 1.65 | 1.23 | 0.16 | 1.01 |
| 64 | 6.88 | F 80% | 0.32 | 0.34 | 0.15 | 0.27 |
| 65 | 6.94 | F 49% | 0.23 | 0.83 | 0.19 | 0.42 |
| 66 | 7.11 | F 65% | 0.66 | 0.31 | 0.34 | 0.44 |
| 67 | 7.17 | F 71% | 0.37 | 0.39 | 0.57 | 0.44 |
| 68 | 7.26 | F 65% | 0.55 | 0.26 | 0.19 | 0.33 |
| 69 | 7.48 | F 73% | 0.91 | 1.75 | 0.01 | 0.89 |
| 70 | 7.55 | F 81% | 1.10 | 1.61 | 0.28 | 1.00 |
| 71 | 7.60 | F 89% | 0.30 | 0.62 | 0.19 | 0.37 |
| 72 | 7.76 | F 73% | 0.17 | 0.39 | 0.56 | 0.37 |
| 73 | 7.86 | F 95% | 0.36 | 0.65 | 0.49 | 0.50 |
| 74 | 7.87 | F 92% | 0.45 | 0.84 | 0.28 | 0.53 |
| 75 | 7.93 | F 67% | 0.71 | 2.51 | 0.01 | 1.08 |
| 76 | 8.03 | F 68% | 0.28 | 0.38 | 0.13 | 0.26 |
| 77 | 8.16 | F 58% | −0.05 | 0.07 | −0.25 | −0.08 |
| 78 | 8.18 | F 90% | 0.61 | 0.56 | 0.68 | 0.62 |
| 79 | 8.28 | F 67% | 0.20 | −0.32 | 0.26 | 0.05 |
| 80 | 8.38 | F 80% | 0.26 | 0.23 | 0.22 | 0.23 |
| 81 | 8.51 | F 82% | 0.14 | 0.54 | 0.40 | 0.36 |
| 82 | 8.62 | F 72% | 0.08 | 0.28 | 0.15 | 0.17 |
| 83 | 8.64 | F 76% | 0.14 | 0.40 | 0.22 | 0.25 |
| 84 | 8.89 | F 62% | 0.14 | 0.95 | 0.23 | 0.44 |
| 85 | 9.03 | F 63% | 0.46 | 1.31 | 0.33 | 0.70 |
| 86 | 9.18 | F 78% | 0.88 | 1.13 | 0.33 | 0.78 |
| 87 | 9.21 | F 82% | 0.87 | 1.13 | 0.28 | 0.76 |
| 88 | 9.66 | F 91% | 0.37 | 0.26 | 1.52 | 0.72 |
| 89 | 9.75 | F 92% | 0.30 | 0.71 | 1.29 | 0.77 |
| 90 | 9.79 | F 97% | 0.31 | 0.89 | 1.00 | 0.73 |
| 91 | 10.11 | F 95% | 0.32 | 0.41 | 0.90 | 0.54 |
| 92 | 10.31 | F 95% | 0.73 | 1.24 | 0.42 | 0.80 |
| 93 | 10.55 | F 92% | 0.09 | 0.49 | 0.91 | 0.49 |
| 94 | 10.99 | F 90% | 0.47 | 0.60 | 0.89 | 0.65 |
| 95 | 11.14 | F 70% | 0.22 | 0.02 | 2.09 | 0.78 |
| 96 | 11.24 | F 90% | 0.54 | 0.43 | 1.03 | 0.67 |
| 97 | 11.49 | F 85% | 0.56 | 0.55 | 1.15 | 0.75 |
| 98 | 11.52 | F 65% | 0.09 | 0.10 | 2.16 | 0.78 |
| 99 | 11.73 | F 69% | 0.45 | 0.36 | 1.88 | 0.90 |
| 100 | 11.83 | F 79% | 0.29 | 1.23 | 0.80 | 0.78 |
| 101 | 12.13 | F 95% | 0.60 | 0.85 | 1.04 | 0.83 |
| 102 | 13.18 | F 76% | −0.46 | −0.62 | 0.34 | −0.24 |
| 103 | 13.19 | F 89% | 0.51 | 0.06 | 1.04 | 0.54 |
| 104 | 13.41 | F 97% | 0.47 | 0.11 | 1.13 | 0.57 |
| 105 | 13.82 | F 95% | 0.12 | 0.20 | 2.73 | 1.02 |
| 106 | 13.86 | F 83% | 0.18 | 0.23 | 2.77 | 1.06 |
| 107 | 14.07 | F 76% | 0.76 | 0.33 | 0.63 | 0.57 |
| 108 | 14.20 | F 76% | 1.35 | 0.87 | 0.21 | 0.81 |
| 109 | 14.72 | F 86% | 0.24 | 0.37 | 2.33 | 0.98 |
| 110 | 15.02 | F 83% | 1.15 | 1.43 | 0.85 | 1.14 |
| 111 | 15.53 | F 87% | 0.13 | 0.16 | 2.78 | 1.03 |
| 112 | 15.71 | F 93% | 0.20 | 0.23 | 2.73 | 1.05 |
| 113 | 15.84 | F 79% | 0.25 | 0.30 | 0.74 | 0.43 |
| 114 | 15.86 | F 85% | 0.28 | 0.35 | 1.47 | 0.70 |
| 115 | 15.95 | F 95% | 0.39 | 0.42 | 0.96 | 0.59 |
| 116 | 16.19 | F 72% | 0.69 | 0.14 | −0.18 | 0.21 |
| 117 | 16.39 | F 72% | 0.69 | 0.11 | −0.13 | 0.22 |
| 118 | 16.63 | F 98% | 0.47 | 0.64 | 0.59 | 0.57 |
| 119 | 17.50 | F 100% | 0.20 | 0.17 | 1.36 | 0.58 |
| 120 | 17.69 | F 94% | 0.18 | 0.14 | 1.43 | 0.58 |

Over the whole mesh, with the branches numbered by frequency at each wave vector:

| Branch | Range (THz) | Mean γ | Its standard deviation | Heat capacity at 300 K (k) | Mostly |
| --- | --- | --- | --- | --- | --- |
| 1 | 0.19 to 0.65 | 9.43 | 5.65 | 0.999 | Tl 77% |
| 2 | 0.26 to 0.80 | 4.42 | 1.71 | 0.999 | Tl 84% |
| 3 | 0.42 to 0.88 | 3.75 | 1.43 | 0.999 | Tl 86% |
| 4 | 0.53 to 0.93 | 3.12 | 1.09 | 0.999 | Tl 84% |
| 5 | 0.64 to 1.00 | 2.55 | 0.76 | 0.998 | Tl 85% |
| 6 | 0.72 to 1.06 | 2.49 | 1.16 | 0.998 | Tl 85% |
| 7 | 0.82 to 1.11 | 2.67 | 0.85 | 0.998 | Tl 88% |
| 8 | 0.90 to 1.18 | 2.35 | 0.57 | 0.998 | Tl 86% |
| 9 | 1.02 to 1.25 | 2.15 | 0.60 | 0.997 | Tl 86% |
| 10 | 1.10 to 1.30 | 2.49 | 0.64 | 0.997 | Tl 85% |
| 11 | 1.15 to 1.43 | 2.15 | 0.50 | 0.997 | Tl 83% |
| 12 | 1.18 to 1.46 | 1.99 | 0.44 | 0.996 | Tl 80% |
| 13 | 1.25 to 1.55 | 1.82 | 0.39 | 0.996 | Tl 77% |
| 14 | 1.30 to 1.61 | 1.94 | 0.43 | 0.995 | Tl 79% |
| 15 | 1.38 to 1.65 | 1.71 | 0.39 | 0.995 | Tl 79% |
| 16 | 1.46 to 1.73 | 1.75 | 0.45 | 0.995 | Tl 78% |
| 17 | 1.52 to 1.79 | 1.69 | 0.36 | 0.994 | Tl 77% |
| 18 | 1.62 to 1.88 | 1.69 | 0.37 | 0.994 | Tl 78% |
| 19 | 1.70 to 1.93 | 1.72 | 0.35 | 0.993 | Tl 77% |
| 20 | 1.74 to 1.98 | 1.76 | 0.36 | 0.993 | Tl 76% |
| 21 | 1.81 to 2.05 | 1.80 | 0.30 | 0.992 | Tl 74% |
| 22 | 1.85 to 2.10 | 1.76 | 0.26 | 0.992 | Tl 75% |
| 23 | 1.88 to 2.17 | 1.81 | 0.33 | 0.991 | Tl 70% |
| 24 | 2.01 to 2.25 | 1.85 | 0.28 | 0.990 | Tl 69% |
| 25 | 2.10 to 2.36 | 1.80 | 0.34 | 0.990 | Tl 56% |
| 26 | 2.19 to 2.44 | 1.70 | 0.37 | 0.989 | Tl 49% |
| 27 | 2.35 to 2.56 | 1.36 | 0.25 | 0.987 | F 42% |
| 28 | 2.46 to 2.65 | 1.43 | 0.23 | 0.986 | F 45% |
| 29 | 2.60 to 2.78 | 1.32 | 0.22 | 0.985 | F 49% |
| 30 | 2.71 to 2.83 | 1.33 | 0.26 | 0.984 | F 49% |
| 31 | 2.81 to 2.98 | 1.32 | 0.19 | 0.983 | F 54% |
| 32 | 2.84 to 3.04 | 1.53 | 0.28 | 0.982 | F 63% |
| 33 | 3.00 to 3.16 | 1.36 | 0.30 | 0.980 | F 67% |
| 34 | 3.08 to 3.30 | 1.28 | 0.25 | 0.979 | F 56% |
| 35 | 3.15 to 3.36 | 1.28 | 0.25 | 0.978 | F 56% |
| 36 | 3.26 to 3.48 | 1.13 | 0.25 | 0.976 | F 57% |
| 37 | 3.38 to 3.57 | 1.10 | 0.17 | 0.975 | F 60% |
| 38 | 3.44 to 3.66 | 1.12 | 0.25 | 0.973 | F 66% |
| 39 | 3.55 to 3.78 | 1.12 | 0.23 | 0.972 | F 65% |
| 40 | 3.64 to 3.89 | 1.18 | 0.34 | 0.970 | F 62% |
| 41 | 3.77 to 4.06 | 1.27 | 0.35 | 0.968 | F 63% |
| 42 | 3.86 to 4.12 | 1.19 | 0.36 | 0.967 | F 61% |
| 43 | 4.01 to 4.21 | 0.98 | 0.33 | 0.965 | F 62% |
| 44 | 4.12 to 4.29 | 0.94 | 0.22 | 0.963 | F 64% |
| 45 | 4.21 to 4.42 | 0.91 | 0.25 | 0.961 | F 63% |
| 46 | 4.37 to 4.62 | 0.89 | 0.21 | 0.958 | F 66% |
| 47 | 4.52 to 4.73 | 0.87 | 0.14 | 0.956 | F 66% |
| 48 | 4.65 to 4.99 | 0.82 | 0.26 | 0.952 | F 55% |
| 49 | 4.77 to 5.13 | 0.97 | 0.26 | 0.950 | F 57% |
| 50 | 4.97 to 5.21 | 0.70 | 0.21 | 0.947 | F 59% |
| 51 | 5.04 to 5.34 | 0.69 | 0.17 | 0.945 | F 61% |
| 52 | 5.23 to 5.42 | 0.92 | 0.19 | 0.941 | F 76% |
| 53 | 5.33 to 5.52 | 0.82 | 0.18 | 0.939 | F 68% |
| 54 | 5.43 to 5.61 | 0.87 | 0.15 | 0.938 | F 75% |
| 55 | 5.56 to 5.85 | 0.71 | 0.15 | 0.934 | F 63% |
| 56 | 5.74 to 5.93 | 0.92 | 0.16 | 0.930 | F 74% |
| 57 | 5.84 to 6.02 | 0.89 | 0.21 | 0.929 | F 79% |
| 58 | 5.90 to 6.21 | 0.99 | 0.14 | 0.926 | F 66% |
| 59 | 6.13 to 6.31 | 0.70 | 0.22 | 0.921 | F 49% |
| 60 | 6.24 to 6.43 | 0.68 | 0.17 | 0.919 | F 65% |
| 61 | 6.34 to 6.56 | 0.74 | 0.24 | 0.916 | F 68% |
| 62 | 6.41 to 6.85 | 0.86 | 0.25 | 0.911 | F 67% |
| 63 | 6.66 to 7.02 | 0.75 | 0.24 | 0.907 | F 54% |
| 64 | 6.84 to 7.09 | 0.40 | 0.30 | 0.903 | F 69% |
| 65 | 6.95 to 7.22 | 0.42 | 0.17 | 0.900 | F 68% |
| 66 | 7.05 to 7.29 | 0.43 | 0.16 | 0.898 | F 66% |
| 67 | 7.13 to 7.36 | 0.49 | 0.15 | 0.895 | F 64% |
| 68 | 7.23 to 7.56 | 0.59 | 0.23 | 0.893 | F 64% |
| 69 | 7.29 to 7.61 | 0.87 | 0.16 | 0.890 | F 64% |
| 70 | 7.57 to 7.76 | 0.47 | 0.27 | 0.884 | F 76% |
| 71 | 7.61 to 7.84 | 0.31 | 0.14 | 0.882 | F 83% |
| 72 | 7.70 to 7.94 | 0.40 | 0.17 | 0.879 | F 80% |
| 73 | 7.80 to 8.00 | 0.51 | 0.17 | 0.877 | F 81% |
| 74 | 7.85 to 8.10 | 0.48 | 0.15 | 0.875 | F 84% |
| 75 | 7.88 to 8.17 | 0.49 | 0.18 | 0.873 | F 78% |
| 76 | 8.01 to 8.23 | 0.47 | 0.22 | 0.870 | F 73% |
| 77 | 8.11 to 8.29 | 0.40 | 0.19 | 0.868 | F 73% |
| 78 | 8.18 to 8.34 | 0.30 | 0.20 | 0.866 | F 69% |
| 79 | 8.26 to 8.42 | 0.25 | 0.10 | 0.864 | F 74% |
| 80 | 8.37 to 8.50 | 0.24 | 0.08 | 0.862 | F 78% |
| 81 | 8.42 to 8.66 | 0.30 | 0.09 | 0.859 | F 79% |
| 82 | 8.52 to 8.74 | 0.27 | 0.09 | 0.856 | F 78% |
| 83 | 8.59 to 8.97 | 0.40 | 0.14 | 0.853 | F 77% |
| 84 | 8.64 to 9.08 | 0.55 | 0.13 | 0.848 | F 79% |
| 85 | 8.89 to 9.35 | 0.62 | 0.16 | 0.842 | F 84% |
| 86 | 9.11 to 9.60 | 0.93 | 0.15 | 0.833 | F 81% |
| 87 | 9.25 to 9.79 | 0.77 | 0.08 | 0.825 | F 82% |
| 88 | 9.60 to 9.88 | 0.75 | 0.07 | 0.820 | F 86% |
| 89 | 9.71 to 9.99 | 0.64 | 0.12 | 0.817 | F 90% |
| 90 | 9.78 to 10.16 | 0.64 | 0.09 | 0.813 | F 92% |
| 91 | 9.81 to 10.24 | 0.60 | 0.10 | 0.809 | F 92% |
| 92 | 9.97 to 10.40 | 0.77 | 0.09 | 0.803 | F 88% |
| 93 | 10.42 to 10.71 | 0.55 | 0.03 | 0.792 | F 89% |
| 94 | 10.74 to 10.98 | 0.57 | 0.06 | 0.783 | F 86% |
| 95 | 11.04 to 11.26 | 0.76 | 0.05 | 0.772 | F 80% |
| 96 | 11.19 to 11.43 | 0.73 | 0.05 | 0.767 | F 84% |
| 97 | 11.28 to 11.52 | 0.77 | 0.04 | 0.763 | F 82% |
| 98 | 11.44 to 11.71 | 0.81 | 0.04 | 0.758 | F 75% |
| 99 | 11.51 to 11.94 | 0.84 | 0.04 | 0.753 | F 74% |
| 100 | 11.71 to 12.04 | 0.78 | 0.05 | 0.747 | F 82% |
| 101 | 11.90 to 12.21 | 0.78 | 0.03 | 0.740 | F 86% |
| 102 | 12.98 to 13.22 | 0.60 | 0.16 | 0.703 | F 90% |
| 103 | 13.03 to 13.31 | 0.49 | 0.26 | 0.700 | F 91% |
| 104 | 13.15 to 13.50 | −0.01 | 0.26 | 0.696 | F 80% |
| 105 | 13.82 to 13.86 | 1.01 | 0.04 | 0.675 | F 87% |
| 106 | 13.88 to 14.02 | 0.89 | 0.13 | 0.672 | F 83% |
| 107 | 13.93 to 14.25 | 0.76 | 0.15 | 0.668 | F 80% |
| 108 | 14.19 to 14.44 | 0.83 | 0.04 | 0.657 | F 75% |
| 109 | 14.75 to 15.10 | 0.96 | 0.04 | 0.636 | F 86% |
| 110 | 15.03 to 15.50 | 0.99 | 0.08 | 0.623 | F 85% |
| 111 | 15.18 to 15.58 | 0.96 | 0.08 | 0.615 | F 86% |
| 112 | 15.57 to 15.73 | 1.01 | 0.08 | 0.609 | F 89% |
| 113 | 15.65 to 15.84 | 0.66 | 0.24 | 0.605 | F 81% |
| 114 | 15.73 to 15.92 | 0.73 | 0.24 | 0.602 | F 87% |
| 115 | 15.89 to 16.03 | 0.49 | 0.10 | 0.598 | F 95% |
| 116 | 16.19 to 16.44 | 0.24 | 0.03 | 0.583 | F 73% |
| 117 | 16.32 to 16.56 | 0.30 | 0.12 | 0.579 | F 78% |
| 118 | 16.50 to 16.65 | 0.47 | 0.13 | 0.574 | F 90% |
| 119 | 17.44 to 17.54 | 0.56 | 0.01 | 0.541 | F 99% |
| 120 | 17.53 to 17.69 | 0.57 | 0.01 | 0.537 | F 95% |

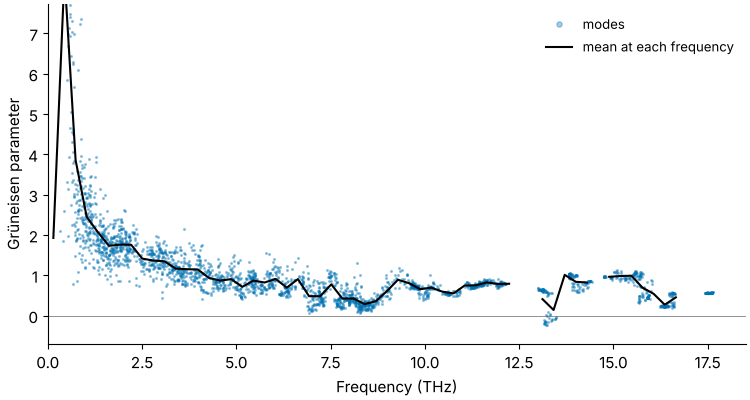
The volume Grüneisen parameters of 2,500 modes of S3 picked at random from the mesh, of which 18 lie outside the plot. A positive one softens as the crystal swells. Modes with a negative one hold 0.6% of the heat capacity at 300 K.

#### Expansion to first order

Warming at a fixed cell builds up a thermal pressure, positive in compression, whose slope with temperature is Σ c·γᵢ/V over the modes, where c is a mode's heat capacity. Letting the cell yield turns that into α = S·Σ c·γ/V. At 300 K, Cv = 2.6231 k per atom and V = 15.570 Å³ per atom, so Cv/V = 2.3260 MPa/K.

| Direction | γ, weighted by heat capacity | Thermal pressure's slope (MPa/K) | α (10⁻⁶/K) |
| --- | --- | --- | --- |
| xx | 1.186 | 2.759 | 24.96 |
| yy | 1.143 | 2.658 | 18.80 |
| zz | 1.273 | 2.961 | 16.51 |
| yz | −0.074 | −0.172 | −19.29 |
| xz | −0.187 | −0.436 | −25.79 |
| xy | 0.113 | 0.262 | 15.34 |

The first three add up to a volume coefficient of 60.3×10⁻⁶/K, and the shears are engineering strains. The tensor's principal values are 5.8, 13.7, 40.8×10⁻⁶/K. Zero-point motion alone swells the static cell by 0.68% in volume. The heat capacity at constant pressure adds T·V·α·C·α, which is 0.0630 k per atom at 300 K.

| T (K) | γ = αBV/Cv | α along a (10⁻⁶/K) | along b | along c | α volume | Volume over the static one (%) | Cp (J/(K mol of atoms)) |
| --- | --- | --- | --- | --- | --- | --- | --- |
| 30 | 2.448 | 11.42 | 5.18 | 5.23 | 23.94 | 0.719 | 4.199 |
| 40 | 2.211 | 13.76 | 7.09 | 6.01 | 29.33 | 0.745 | 5.701 |
| 50 | 2.038 | 15.61 | 8.66 | 6.48 | 33.51 | 0.777 | 7.073 |
| 75 | 1.739 | 18.82 | 11.79 | 7.14 | 40.95 | 0.871 | 10.154 |
| 100 | 1.553 | 20.77 | 14.07 | 7.73 | 46.02 | 0.980 | 12.798 |
| 125 | 1.435 | 22.03 | 15.67 | 8.42 | 49.73 | 1.100 | 15.002 |
| 150 | 1.356 | 22.89 | 16.79 | 9.16 | 52.54 | 1.228 | 16.802 |
| 200 | 1.263 | 23.96 | 18.14 | 10.47 | 56.37 | 1.501 | 19.433 |
| 250 | 1.213 | 24.57 | 18.86 | 11.44 | 58.74 | 1.789 | 21.162 |
| 300 | 1.184 | 24.95 | 19.29 | 12.12 | 60.27 | 2.087 | 22.334 |
| 350 | 1.165 | 25.20 | 19.55 | 12.61 | 61.29 | 2.391 | 23.163 |
| 400 | 1.153 | 25.38 | 19.73 | 12.95 | 62.00 | 2.699 | 23.775 |
| 450 | 1.144 | 25.50 | 19.85 | 13.21 | 62.51 | 3.011 | 24.246 |
| 500 | 1.138 | 25.59 | 19.94 | 13.40 | 62.89 | 3.324 | 24.622 |
| 600 | 1.130 | 25.71 | 20.06 | 13.66 | 63.41 | 3.956 | 25.197 |
| 700 | 1.125 | 25.79 | 20.13 | 13.83 | 63.72 | 4.592 | 25.632 |

Under 30 K the mesh is too coarse for the few modes that count. By 800 K the strain from warming has passed 1.7% in the mean or 3% in one direction, and a theory of first order gives no value.

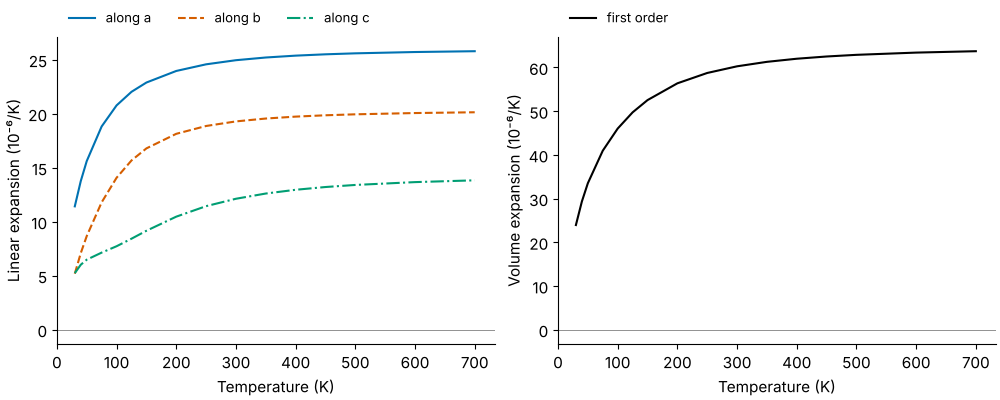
The coefficients of thermal expansion of S3, along the conventional cell's axes to first order (left) and of its volume (right). The first-order curves end before the strain from warming passes 1.7% in the mean or 3% in one direction.

#### The quasi-harmonic approximation over volume

At each of these volumes the cell's shape and the atoms were relaxed in the static potential, and the phonons were calculated again. Energies are in meV per atom, the static one being measured from the static minimum.

| Change (%) | Volume (Å³/atom) | Static energy | Static pressure (GPa) | Lowest mode (THz) | Mean (THz) | Phonons' free energy at 0 K | 300 K | 600 K | 900 K | In the fit |
| --- | --- | --- | --- | --- | --- | --- | --- | --- | --- | --- |
| −3.5 | 15.025 | 2.97 | 1.819 | 0.20 | 7.163 | 44.44 | −6.57 | −129.49 | −291.11 | no |
| −2.0 | 15.259 | 0.93 | 0.983 | 0.20 | 7.080 | 43.92 | −8.06 | −132.31 | −295.28 | no |
| −1.0 | 15.415 | 0.23 | 0.474 | 0.20 | 7.032 | 43.62 | −8.81 | −133.71 | −297.35 | no |
| 0.0 | 15.570 | 0.00 | 0.000 | 0.20 | 6.984 | 43.33 | −9.62 | −135.23 | −299.60 | no |
| 1.0 | 15.726 | 0.22 | −0.440 | 0.06 | 6.934 | 43.01 | −10.69 | −137.27 | −302.63 | no |
| 2.0 | 15.882 | 0.84 | −0.836 | 0.41i | 6.885 | 42.71 | −11.38 | −138.38 | −304.12 | no |
| 3.5 | 16.115 | 2.46 | −1.376 | 0.40i | 6.827 | 42.36 | −12.29 | −140.05 | −306.56 | no |
| 5.0 | 16.349 | 4.84 | −1.870 | 0.35i | 6.768 | 41.99 | −13.53 | −142.49 | −310.24 | no |
| 7.0 | 16.660 | 9.04 | −2.437 | 0.43i | 6.696 | 41.54 | −14.91 | −145.12 | −314.16 | no |
| 9.5 | 17.050 | 15.70 | −3.029 | 0.17 | 6.609 | 41.00 | −16.80 | −148.88 | −319.88 | no |

Modes that are imaginary or under 0.1 THz are left out of the sums, and take their entropy with them. So the fit uses the longest run of volumes round the static one in which a real lowest mode keeps a third of its frequency, the share that is left out changes by under 0.05%, the cell relaxed, and the results lie on smooth curves.

Fewer than five volumes remain, or the least free energy lies outside them even at 0 K, so this route gives no value.

#### Error bars

The first-order calculation was repeated with a supercell of 1120 atoms, a mesh of 8×6×4 and strains of ±1.0%. Its lowest mode is 0.22 THz. At 300 K the two runs give the following.

| Run | α along a (10⁻⁶/K) | along b | along c | α volume | γ = αBV/Cv | Static B (GPa) | Cp (J/(K mol of atoms)) | Entropy (J/(K mol of atoms)) |
| --- | --- | --- | --- | --- | --- | --- | --- | --- |
| Main | 24.95 | 19.29 | 12.12 | 60.27 | 1.18 | 45.69 | 22.33 | 31.59 |
| Repeated | 23.14 | 27.78 | 5.10 | 57.76 | 1.13 | 45.64 | 22.29 | 31.59 |

| Value | Source | Arithmetic | Change |
| --- | --- | --- | --- |
| Volume expansion, first order (10⁻⁶/K) | supercell, mesh and strain | 57.76 − 60.27 | −2.51 |
| Grüneisen parameter, αBV/Cv | supercell, mesh and strain | 1.13 − 1.18 | −0.05 |
| Cp (J/(K mol of atoms)) | supercell, mesh and strain | 22.29 − 22.33 | −0.04 |
| Cp (J/(K mol of atoms)) | the expansion's bar | 2 × 2.51/60.27 × 0.52, which is Cp − Cv | 0.04 |
| Vibrational entropy (J/(K mol of atoms)) | supercell, mesh and strain | 31.59 − 31.59 | 0.00 |
| Static bulk modulus (GPa) | supercell, mesh and strain | 45.64 − 45.69 | −0.05 |

A value's bar is the root of the sum of the squares of its changes, and at least one in the last place that is printed.

### The polymorph's values

| At 300 K | Value | Error bar | The bar covers |
| --- | --- | --- | --- |
| Volume expansion, first order (10⁻⁶/K) | 60.3 | ±2.5 | supercell, mesh and strain |
| Grüneisen parameter, αBV/Cv | 1.18 | ±0.05 | supercell, mesh and strain |
| Cp (J/(K mol of atoms)) | 22.33 | ±0.06 | supercell, mesh and strain; the expansion's bar |
| Vibrational entropy (J/(K mol of atoms)) | 31.59 | ±0.01 | supercell, mesh and strain |
| Static bulk modulus (GPa) | 45.7 | ±0.1 | supercell, mesh and strain |
| Cp (J/(g K)) | 0.321 | ±0.001 | supercell, mesh and strain; the expansion's bar |
| Debye temperature of the hot limit, from the mean square frequency (K) | 523 | not calculated | nothing |

The linear expansion of S3 at 300 K, to first order and in 10⁻⁶/K, is:

| Run | Along a | Along b | Along c | Least principal value | Middle | Greatest |
| --- | --- | --- | --- | --- | --- | --- |
| Main | 25.0 | 19.3 | 12.1 | 5.8 | 13.7 | 40.8 |
| Repeated with other settings | 23.1 | 27.8 | 5.1 | 3.1 | 16.2 | 38.5 |

As a test, six supercells were drawn from the harmonic phonons' own distribution of displacements, with zero-point motion. This is the rms force that the harmonic constants miss in them, as a share of the whole, at the first of 100, 300 and 600 K where it passes 40%. The test's supercell is smaller than the phonons', and has harmonic constants of its own. A large share need not shift an element's mean frequency much.

| T (K) | All atoms of S3 | F | Ga | Rh | Tl |
| --- | --- | --- | --- | --- | --- |
| 300 | 35% | 34% | 30% | 28% | 54% |
| 600 | 45% | 46% | 40% | 42% | 55% |

No bar covers anharmonicity beyond the quasi-harmonic level or the functional's error. For S3 the route over volume gave too little to compare with, so the expansion's bar lacks the two theories' difference, which may be its largest part. The potential has no spins, so magnetic order, its heat capacity and its coupling to the lattice are left out. In S3 45% of the rms force at 600 K isn't harmonic, so its values at that temperature and above are rough. For Tl in S3 54% of the rms force isn't harmonic at 300 K, so that element's motion is rough from there. No separate long-range electric term is added to the phonons, so the splitting of longitudinal from transverse optical modes is missing at Γ and rough near it. Values above room temperature assume that the phase survives.

## Powder patterns and thermal motion of polymorph S3

DFT here is VASP in r²SCAN+rVV10.

The phonons here are calculated in the learned interatomic potential that was used for the structure search.

A powder pattern is how a laboratory would recognise the phase. The lines' places follow from the cell by Bragg's law, λ = 2d sin θ, and their strengths from the structure factor F = Σ f·exp(−2π² g·U·g)·exp(2πi g·r), summed over the atoms. Here g is the reciprocal vector of length 1/d, r an atom's place, U its tensor of mean square displacements, and f its scattering strength. For X-rays f starts at the atomic number and falls with sin θ/λ, and for neutrons it's a fixed length, which doesn't grow with the atomic number. Both come from standard tables for neutral, natural atoms. The wavelength is set to λ = 1.5406 Å (copper Kα₁) throughout.

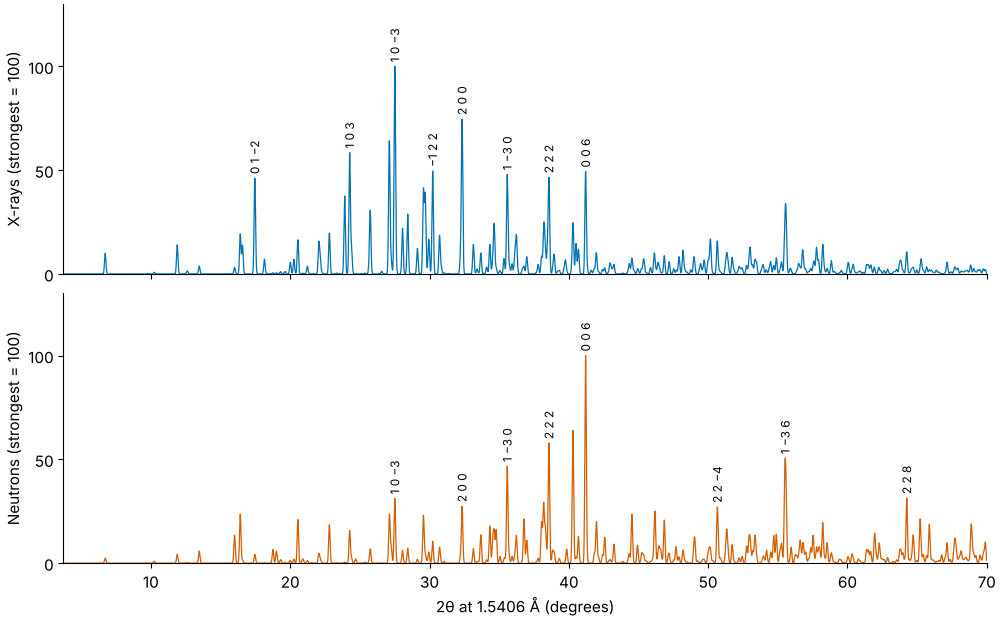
The calculated powder pattern of S3, for X-rays (top) and neutrons (bottom). Lines are given a full width of 0.12°, and some strong peaks are labelled, in the conventional cell of S3, by the reflection that adds the most at their top.

### Polymorph S3

DFT's static cell, in P1, has a = 5.536, b = 8.605 and c = 13.205 Å, with α = 85.8°, β = 82.2° and γ = 88.0°. The thermal strain comes from the learned potential's phonons in twelve strained cells. To first order it is the elastic compliance times Σ E·γ/V, where E is a mode's energy with its zero-point part, γ its Grüneisen tensor and V the volume. At 300 K that gives 0.81%, 0.64% and 0.51% along a, b and c. The cell then has a = 5.581, b = 8.661 and c = 13.271 Å, with α = 86.1°, β = 82.6° and γ = 87.7°, which is 2.1% larger in volume. The fractional coordinates are left as DFT's.

#### Thermal motion

An atom of mass m has U = Σ E·e·e*/(m·ω²), averaged over the mesh's wave vectors and summed over the branches, where E is a mode's energy with its zero-point part and e the atom's part of its eigenvector. These come from the learned potential's harmonic phonons, on a mesh of 12×8×4. A finite mesh misses a little of the longest waves' motion. At 300 K the distinct sites have the following, in Å², with B = 8π²U for the mean.

| Element and Wyckoff letter | x | y | z | Least U | Middle | Greatest | Mean U | B |
| --- | --- | --- | --- | --- | --- | --- | --- | --- |
| F a | 0.6226 | 0.6313 | 0.3990 | 0.0077 | 0.0141 | 0.0284 | 0.0167 | 1.32 |
| F a | 0.9362 | 0.3627 | 0.0902 | 0.0078 | 0.0144 | 0.0282 | 0.0168 | 1.32 |
| F a | 0.9680 | 0.8036 | 0.7503 | 0.0118 | 0.0140 | 0.0231 | 0.0163 | 1.29 |
| F a | 0.5709 | 0.1882 | 0.7394 | 0.0123 | 0.0140 | 0.0242 | 0.0168 | 1.33 |
| F a | 0.7643 | 0.6654 | 0.0863 | 0.0077 | 0.0151 | 0.0268 | 0.0165 | 1.31 |
| F a | 0.7922 | 0.3262 | 0.4029 | 0.0078 | 0.0148 | 0.0288 | 0.0172 | 1.35 |
| F a | 0.4986 | 0.8739 | 0.7274 | 0.0100 | 0.0140 | 0.0225 | 0.0155 | 1.22 |
| F a | 0.0403 | 0.1157 | 0.7622 | 0.0100 | 0.0138 | 0.0230 | 0.0156 | 1.23 |
| F a | 0.4805 | 0.4249 | 0.0573 | 0.0100 | 0.0161 | 0.0335 | 0.0199 | 1.57 |
| F a | 0.0744 | 0.5635 | 0.4345 | 0.0102 | 0.0161 | 0.0310 | 0.0191 | 1.51 |
| F a | 0.6764 | 0.9761 | 0.8863 | 0.0126 | 0.0215 | 0.0354 | 0.0232 | 1.83 |
| F a | 0.8608 | 0.0149 | 0.6030 | 0.0127 | 0.0211 | 0.0352 | 0.0230 | 1.82 |
| F a | 0.6184 | 0.6292 | 0.8992 | 0.0080 | 0.0134 | 0.0231 | 0.0148 | 1.17 |
| F a | 0.9269 | 0.3611 | 0.5916 | 0.0079 | 0.0130 | 0.0235 | 0.0148 | 1.17 |
| F a | 0.5561 | 0.8739 | 0.2390 | 0.0091 | 0.0227 | 0.0292 | 0.0203 | 1.61 |
| F a | 0.9649 | 0.1083 | 0.2500 | 0.0092 | 0.0214 | 0.0248 | 0.0185 | 1.46 |
| F a | 0.7497 | 0.6573 | 0.5859 | 0.0078 | 0.0122 | 0.0200 | 0.0133 | 1.05 |
| F a | 0.7983 | 0.3334 | 0.9046 | 0.0078 | 0.0122 | 0.0207 | 0.0136 | 1.07 |
| F a | 0.0678 | 0.8062 | 0.2422 | 0.0243 | 0.0263 | 0.0430 | 0.0312 | 2.47 |
| F a | 0.4475 | 0.1686 | 0.2462 | 0.0229 | 0.0256 | 0.0636 | 0.0374 | 2.95 |
| F a | 0.4652 | 0.4336 | 0.5536 | 0.0111 | 0.0154 | 0.0251 | 0.0172 | 1.36 |
| F a | 0.0850 | 0.5570 | 0.9340 | 0.0110 | 0.0150 | 0.0254 | 0.0171 | 1.35 |
| F a | 0.2146 | 0.9644 | 0.3903 | 0.0123 | 0.0210 | 0.0512 | 0.0282 | 2.22 |
| F a | 0.2970 | 0.0107 | 0.0987 | 0.0120 | 0.0224 | 0.0606 | 0.0317 | 2.50 |
| Ga a | 0.7770 | 0.5020 | 0.9970 | 0.0057 | 0.0110 | 0.0120 | 0.0096 | 0.76 |
| Ga a | 0.7682 | 0.9957 | 0.7447 | 0.0077 | 0.0120 | 0.0130 | 0.0109 | 0.86 |
| Ga a | 0.7740 | 0.4899 | 0.4925 | 0.0057 | 0.0109 | 0.0116 | 0.0094 | 0.74 |
| Ga a | 0.2584 | 0.9881 | 0.2445 | 0.0079 | 0.0108 | 0.0221 | 0.0136 | 1.07 |
| Rh a | 0.6936 | 0.6323 | 0.2428 | 0.0064 | 0.0087 | 0.0154 | 0.0102 | 0.80 |
| Rh a | 0.8705 | 0.3606 | 0.2466 | 0.0065 | 0.0092 | 0.0150 | 0.0102 | 0.81 |
| Rh a | 0.6740 | 0.6308 | 0.7426 | 0.0061 | 0.0073 | 0.0090 | 0.0075 | 0.59 |
| Rh a | 0.8715 | 0.3597 | 0.7479 | 0.0061 | 0.0073 | 0.0090 | 0.0075 | 0.59 |
| Tl a | 0.2323 | 0.7560 | 0.5456 | 0.0160 | 0.0196 | 0.0290 | 0.0215 | 1.70 |
| Tl a | 0.7336 | 0.9655 | 0.4100 | 0.0164 | 0.0235 | 0.0537 | 0.0312 | 2.47 |
| Tl a | 0.3100 | 0.1504 | 0.5773 | 0.0155 | 0.0230 | 0.0392 | 0.0259 | 2.04 |
| Tl a | 0.2830 | 0.4935 | 0.2455 | 0.0112 | 0.0130 | 0.0269 | 0.0170 | 1.34 |
| Tl a | 0.2235 | 0.8426 | 0.9134 | 0.0155 | 0.0239 | 0.0354 | 0.0249 | 1.97 |
| Tl a | 0.3101 | 0.2345 | 0.9464 | 0.0168 | 0.0210 | 0.0269 | 0.0216 | 1.70 |
| Tl a | 0.7814 | 0.0341 | 0.0814 | 0.0182 | 0.0230 | 0.0624 | 0.0345 | 2.72 |
| Tl a | 0.2741 | 0.4941 | 0.7448 | 0.0072 | 0.0108 | 0.0178 | 0.0119 | 0.94 |

| T (K) | Mean U of F | Mean U of Ga | Mean U of Rh | Mean U of Tl |
| --- | --- | --- | --- | --- |
| 0 | 0.0045 | 0.0016 | 0.0013 | 0.0019 |
| 100 | 0.0081 | 0.0040 | 0.0033 | 0.0080 |
| 200 | 0.0137 | 0.0074 | 0.0060 | 0.0158 |
| 300 | 0.0198 | 0.0109 | 0.0088 | 0.0236 |
| 400 | 0.0260 | 0.0144 | 0.0117 | 0.0314 |
| 600 | 0.0385 | 0.0215 | 0.0175 | 0.0470 |
| 900 | 0.0575 | 0.0321 | 0.0262 | 0.0705 |

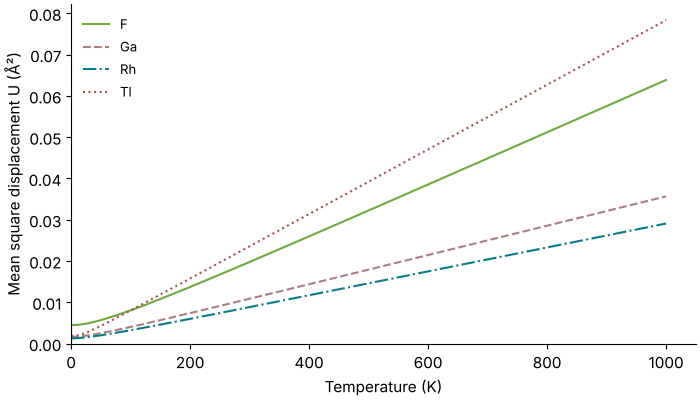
The harmonic mean square displacement along one direction in S3, averaged over directions and over each element's atoms. What remains at 0 K is zero-point motion.

#### The strongest X-ray line, worked through

For 2 0 0, d = 2.7661 Å, so 2θ = 32.34° and sin θ/λ = 0.1808 per Å. Each element's sum is over its atoms in the calculated cell of 40, and holds their phases and thermal factors.

| Element | f (electrons) | Sum, real part | Imaginary part |
| --- | --- | --- | --- |
| F | 7.04 | 4.645 | 1.137 |
| Ga | 25.61 | −3.750 | −0.933 |
| Rh | 37.21 | −1.397 | −0.513 |
| Tl | 70.36 | −6.781 | −1.620 |

Adding f times each sum gives |F| = 610.9 electrons. The line's strength is |F|² times the number of equivalent reflections, 2, times the Lorentz and polarisation factor (1 + cos²2θ)/(sin²θ·cos θ) = 23.0. Neutrons have the same form without the factor 1 + cos²2θ.

#### Lines

From 2θ = 3.1° to 70°, 358 distinct reflections reach 1% of the strongest for X-rays or for neutrons. These are the 150 strongest. Reflections that overlap are listed apart.

| h k l | d (Å) | 2θ (°) | Equivalents | X-ray F (electrons) | X-ray strength (strongest = 100) | Neutron F (fm) | Neutron strength (strongest = 100) |
| --- | --- | --- | --- | --- | --- | --- | --- |
| 0 0 1 | 13.1355 | 6.72 | 2 | 45.0 | 13.6 | 4.9 | 2.4 |
| 0 1 1 | 7.4367 | 11.89 | 2 | 94.8 | 19.2 | 11.3 | 4.2 |
| 0 0 2 | 6.5678 | 13.47 | 2 | 56.4 | 5.3 | 15.1 | 5.9 |
| 1 0 0 | 5.5322 | 16.01 | 2 | 60.6 | 4.3 | 27.1 | 13.6 |
| 0 1 2 | 5.3957 | 16.42 | 2 | 153.9 | 26.3 | 36.8 | 23.8 |
| 1 0 1 | 5.3446 | 16.57 | 2 | 131.3 | 18.7 | 9.7 | 1.6 |
| 0 1 −2 | 5.0746 | 17.46 | 2 | 254.1 | 63.0 | 16.6 | 4.3 |
| 1 0 −1 | 4.8835 | 18.15 | 2 | 104.1 | 9.8 | 4.2 | 0.3 |
| 1 1 0 | 4.7268 | 18.76 | 2 | 31.5 | 0.8 | 22.2 | 6.6 |
| 1 1 1 | 4.6640 | 19.01 | 2 | 30.3 | 0.8 | 21.1 | 5.8 |
| 1 −1 1 | 4.4341 | 20.01 | 2 | 102.6 | 7.8 | 10.2 | 1.2 |
| 0 0 3 | 4.3785 | 20.27 | 2 | 115.4 | 9.6 | 12.8 | 1.9 |
| 0 2 0 | 4.3182 | 20.55 | 2 | 179.5 | 22.5 | 43.3 | 21.2 |
| 0 2 1 | 4.1819 | 21.23 | 2 | 89.3 | 5.2 | 11.3 | 1.3 |
| 0 2 −1 | 4.0269 | 22.06 | 2 | 181.0 | 19.8 | 21.3 | 4.5 |
| 0 1 3 | 4.0095 | 22.15 | 2 | 126.3 | 9.5 | 14.0 | 1.9 |
| 1 −1 2 | 3.8952 | 22.81 | 2 | 219.1 | 27.0 | 45.0 | 18.7 |
| 0 2 2 | 3.7183 | 23.91 | 2 | 317.5 | 51.3 | 7.7 | 0.5 |
| 1 0 3 | 3.6649 | 24.27 | 2 | 400.9 | 79.4 | 43.9 | 15.8 |
| −1 1 2 | 3.6450 | 24.40 | 2 | 188.5 | 17.3 | 17.9 | 2.6 |
| 1 1 3 | 3.4675 | 25.67 | 2 | 106.4 | 5.0 | 9.8 | 0.7 |
| 1 2 0 | 3.4574 | 25.75 | 2 | 293.2 | 37.5 | 28.5 | 5.9 |
| 1 −1 3 | 3.2872 | 27.11 | 2 | 381.6 | 56.9 | 35.6 | 8.4 |
| 0 0 4 | 3.2839 | 27.13 | 2 | 293.1 | 33.5 | 49.1 | 15.9 |
| 1 −2 1 | 3.2699 | 27.25 | 2 | 145.1 | 8.1 | 33.5 | 7.4 |
| 1 2 −1 | 3.2418 | 27.49 | 2 | 250.6 | 23.8 | 32.9 | 7.0 |
| 1 0 −3 | 3.2407 | 27.50 | 2 | 431.9 | 70.7 | 48.1 | 14.9 |
| 1 2 2 | 3.2371 | 27.53 | 2 | 359.3 | 48.8 | 41.7 | 11.2 |
| 0 2 3 | 3.1772 | 28.06 | 2 | 287.4 | 30.0 | 31.5 | 6.2 |
| 0 1 4 | 3.1364 | 28.43 | 2 | 333.7 | 39.3 | 34.5 | 7.2 |
| −1 1 3 | 3.0630 | 29.13 | 2 | 223.8 | 16.8 | 17.9 | 1.9 |
| 1 −2 2 | 3.0193 | 29.56 | 2 | 409.1 | 54.4 | 64.0 | 23.0 |
| 0 1 −4 | 3.0066 | 29.69 | 2 | 306.2 | 30.2 | 14.4 | 1.2 |
| 1 1 −3 | 3.0060 | 29.70 | 2 | 256.9 | 21.2 | 23.8 | 3.1 |
| 0 2 −3 | 2.9812 | 29.95 | 2 | 267.7 | 22.6 | 31.2 | 5.3 |
| −1 2 2 | 2.9543 | 30.23 | 2 | 467.8 | 67.8 | 44.3 | 10.6 |
| 1 2 −2 | 2.9081 | 30.72 | 2 | 289.5 | 25.1 | 38.2 | 7.6 |
| 0 3 −1 | 2.7754 | 32.23 | 2 | 213.4 | 12.3 | 25.0 | 3.0 |
| 2 0 0 | 2.7661 | 32.34 | 2 | 610.9 | 100.0 | 71.0 | 24.0 |
| 0 3 2 | 2.7005 | 33.15 | 2 | 271.5 | 18.7 | 39.3 | 7.0 |
| 2 1 0 | 2.6588 | 33.68 | 2 | 237.3 | 13.8 | 56.0 | 13.8 |
| 2 −1 0 | 2.6104 | 34.33 | 2 | 282.0 | 18.7 | 64.2 | 17.5 |
| 2 1 2 | 2.5945 | 34.54 | 2 | 150.7 | 5.3 | 50.2 | 10.6 |
| 1 3 0 | 2.5875 | 34.64 | 2 | 373.6 | 32.2 | 56.7 | 13.4 |
| 0 3 −2 | 2.5771 | 34.78 | 2 | 131.8 | 4.0 | 62.1 | 16.0 |
| 0 2 −4 | 2.5373 | 35.35 | 2 | 213.8 | 10.1 | 17.4 | 1.2 |
| 1 −3 0 | 2.5213 | 35.58 | 2 | 547.4 | 65.2 | 108.4 | 46.8 |
| 1 0 5 | 2.4980 | 35.92 | 2 | 177.2 | 6.7 | 28.9 | 3.3 |
| 1 3 −1 | 2.4846 | 36.12 | 2 | 242.6 | 12.4 | 29.7 | 3.4 |
| 0 3 3 | 2.4789 | 36.21 | 2 | 151.8 | 4.8 | 16.4 | 1.0 |
| 1 −3 1 | 2.4768 | 36.24 | 2 | 292.0 | 17.8 | 56.7 | 12.4 |
| 2 0 −2 | 2.4418 | 36.78 | 2 | 155.2 | 4.9 | 75.7 | 21.4 |
| 2 1 3 | 2.4290 | 36.98 | 2 | 238.3 | 11.4 | 54.8 | 11.2 |
| 1 −2 4 | 2.3782 | 37.80 | 2 | 180.9 | 6.2 | 25.4 | 2.3 |
| 2 2 0 | 2.3634 | 38.04 | 2 | 245.9 | 11.4 | 74.6 | 19.6 |
| 1 −3 2 | 2.3551 | 38.18 | 2 | 281.3 | 14.7 | 82.7 | 24.0 |
| 1 −1 5 | 2.3531 | 38.22 | 2 | 174.6 | 5.7 | 26.6 | 2.5 |
| 2 1 −2 | 2.3523 | 38.23 | 2 | 268.4 | 13.4 | 21.1 | 1.6 |
| −2 1 2 | 2.3470 | 38.32 | 2 | 239.3 | 10.6 | 63.6 | 14.1 |
| 0 3 −3 | 2.3382 | 38.47 | 2 | 314.8 | 18.2 | 44.3 | 6.8 |
| 2 2 2 | 2.3320 | 38.58 | 2 | 580.4 | 61.4 | 129.3 | 57.4 |
| 1 3 −2 | 2.3175 | 38.83 | 2 | 52.2 | 0.5 | 41.2 | 5.8 |
| 0 2 5 | 2.3106 | 38.95 | 2 | 257.0 | 11.8 | 38.9 | 5.1 |
| 1 0 −5 | 2.2653 | 39.76 | 2 | 223.3 | 8.5 | 11.3 | 0.4 |
| 2 0 4 | 2.2603 | 39.85 | 2 | 76.6 | 1.0 | 45.5 | 6.7 |
| 0 3 4 | 2.2364 | 40.30 | 2 | 336.9 | 18.8 | 135.1 | 58.0 |
| 1 2 5 | 2.2359 | 40.30 | 2 | 282.1 | 13.2 | 28.6 | 2.6 |
| 2 1 4 | 2.2249 | 40.51 | 2 | 349.6 | 20.0 | 30.4 | 2.9 |
| 2 2 3 | 2.2157 | 40.69 | 2 | 292.4 | 13.8 | 61.0 | 11.6 |
| 0 0 6 | 2.1893 | 41.20 | 2 | 649.5 | 66.4 | 181.0 | 100.0 |
| 1 3 4 | 2.1577 | 41.83 | 2 | 20.8 | 0.1 | 39.7 | 4.7 |
| 2 −1 4 | 2.1503 | 41.98 | 2 | 272.8 | 11.2 | 79.6 | 18.7 |
| −2 2 2 | 2.1216 | 42.58 | 2 | 143.8 | 3.0 | 61.1 | 10.7 |
| 1 1 6 | 2.1039 | 42.95 | 2 | 214.3 | 6.6 | 24.2 | 1.7 |
| 0 4 2 | 2.0909 | 43.23 | 2 | 97.6 | 1.3 | 43.1 | 5.2 |
| 0 1 −6 | 2.0907 | 43.24 | 2 | 182.2 | 4.7 | 37.6 | 4.0 |
| −1 2 5 | 2.0415 | 44.34 | 2 | 220.9 | 6.5 | 29.4 | 2.3 |
| 1 4 0 | 2.0332 | 44.53 | 2 | 267.6 | 9.5 | 92.7 | 22.9 |
| 2 3 2 | 2.0161 | 44.93 | 2 | 92.4 | 1.1 | 56.7 | 8.4 |
| −1 3 4 | 1.9983 | 45.35 | 2 | 234.6 | 7.0 | 33.3 | 2.9 |
| 2 0 −4 | 1.9956 | 45.41 | 2 | 198.6 | 5.0 | 26.2 | 1.8 |
| 2 2 −3 | 1.9661 | 46.13 | 2 | 318.4 | 12.4 | 57.7 | 8.3 |
| 2 −3 0 | 1.9638 | 46.19 | 2 | 32.1 | 0.1 | 82.6 | 17.0 |
| 2 −3 1 | 1.9554 | 46.40 | 2 | 242.1 | 7.1 | 33.6 | 2.8 |
| 1 0 −6 | 1.9533 | 46.45 | 2 | 44.4 | 0.2 | 43.1 | 4.6 |
| 2 −2 4 | 1.9476 | 46.60 | 2 | 61.4 | 0.5 | 48.3 | 5.7 |
| 2 1 −4 | 1.9376 | 46.85 | 2 | 319.4 | 12.0 | 92.6 | 20.9 |
| −1 1 6 | 1.9242 | 47.20 | 2 | 228.9 | 6.1 | 22.0 | 1.2 |
| 2 −3 2 | 1.9056 | 47.68 | 2 | 18.9 | 0.0 | 49.2 | 5.7 |
| 1 −4 2 | 1.8976 | 47.90 | 2 | 284.0 | 9.0 | 36.0 | 3.0 |
| 1 4 −2 | 1.8866 | 48.20 | 2 | 372.7 | 15.4 | 46.8 | 5.1 |
| −2 3 2 | 1.8582 | 48.98 | 2 | 251.0 | 6.7 | 34.4 | 2.7 |
| 1 −2 6 | 1.8560 | 49.04 | 2 | 176.9 | 3.3 | 67.1 | 10.2 |
| 2 3 4 | 1.8411 | 49.47 | 2 | 240.5 | 6.0 | 10.2 | 0.2 |
| 2 0 6 | 1.8324 | 49.72 | 2 | 293.6 | 8.9 | 15.9 | 0.6 |
| 2 −3 3 | 1.8233 | 49.98 | 2 | 268.1 | 7.3 | 38.7 | 3.3 |
| 2 1 6 | 1.8202 | 50.07 | 2 | 192.6 | 3.8 | 47.6 | 4.9 |
| 1 4 4 | 1.8172 | 50.16 | 2 | 413.3 | 17.2 | 41.3 | 3.7 |
| 2 2 −4 | 1.8007 | 50.65 | 2 | 443.7 | 19.4 | 107.1 | 24.5 |
| 0 3 6 | 1.7986 | 50.72 | 2 | 136.0 | 1.8 | 48.7 | 5.1 |
| 3 0 3 | 1.7815 | 51.24 | 2 | 216.1 | 4.5 | 37.2 | 2.9 |
| 3 −1 2 | 1.7786 | 51.33 | 2 | 342.1 | 11.2 | 82.7 | 14.3 |
| 1 3 6 | 1.7759 | 51.41 | 2 | 269.6 | 6.9 | 53.1 | 5.9 |
| 2 −1 6 | 1.7661 | 51.72 | 2 | 325.9 | 10.0 | 63.1 | 8.2 |
| 2 2 6 | 1.7337 | 52.76 | 2 | 241.7 | 5.3 | 60.3 | 7.3 |
| 2 4 0 | 1.7287 | 52.92 | 2 | 257.5 | 5.9 | 67.8 | 9.2 |
| 0 5 1 | 1.7268 | 52.99 | 2 | 244.8 | 5.3 | 26.6 | 1.4 |
| 3 −1 3 | 1.7256 | 53.02 | 2 | 356.3 | 11.3 | 63.2 | 7.9 |
| 3 0 −2 | 1.7200 | 53.21 | 2 | 154.1 | 2.1 | 53.1 | 5.6 |
| 3 2 0 | 1.7156 | 53.36 | 2 | 319.3 | 8.9 | 80.8 | 12.8 |
| −1 4 4 | 1.7122 | 53.47 | 2 | 282.3 | 7.0 | 17.2 | 0.6 |
| 0 5 −1 | 1.6986 | 53.93 | 2 | 240.6 | 5.0 | 34.9 | 2.4 |
| −3 1 2 | 1.6827 | 54.49 | 2 | 304.6 | 7.8 | 36.9 | 2.6 |
| 2 −4 0 | 1.6765 | 54.71 | 2 | 238.7 | 4.7 | 75.8 | 10.8 |
| 1 5 1 | 1.6714 | 54.89 | 2 | 165.1 | 2.2 | 62.7 | 7.4 |
| 3 2 −1 | 1.6709 | 54.90 | 2 | 248.2 | 5.1 | 48.4 | 4.4 |
| 3 −2 2 | 1.6608 | 55.27 | 2 | 308.3 | 7.7 | 70.0 | 9.1 |
| 1 −3 6 | 1.6544 | 55.50 | 2 | 585.5 | 27.5 | 145.5 | 39.1 |
| 1 5 2 | 1.6523 | 55.58 | 2 | 482.9 | 18.6 | 82.9 | 12.7 |
| −1 3 6 | 1.6517 | 55.60 | 2 | 387.0 | 12.0 | 99.5 | 18.2 |
| 0 0 8 | 1.6419 | 55.96 | 2 | 150.8 | 1.8 | 63.8 | 7.4 |
| 3 0 −3 | 1.6278 | 56.48 | 2 | 269.8 | 5.6 | 28.1 | 1.4 |
| 1 1 8 | 1.6243 | 56.62 | 2 | 209.1 | 3.3 | 73.0 | 9.5 |
| 2 0 −6 | 1.6204 | 56.77 | 2 | 406.9 | 12.6 | 53.3 | 5.1 |
| 2 4 4 | 1.6185 | 56.84 | 2 | 204.6 | 3.2 | 61.9 | 6.8 |
| 3 2 −2 | 1.6050 | 57.36 | 2 | 220.2 | 3.6 | 64.8 | 7.4 |
| −2 1 6 | 1.6009 | 57.52 | 2 | 173.3 | 2.2 | 76.8 | 10.3 |
| −3 1 3 | 1.5984 | 57.62 | 2 | 247.8 | 4.5 | 31.7 | 1.7 |
| 0 1 −8 | 1.5945 | 57.77 | 2 | 348.6 | 8.9 | 7.6 | 0.1 |
| −1 5 2 | 1.5944 | 57.78 | 2 | 340.9 | 8.5 | 66.6 | 7.7 |
| −3 2 2 | 1.5909 | 57.92 | 2 | 346.9 | 8.8 | 55.8 | 5.4 |
| 0 4 6 | 1.5886 | 58.01 | 2 | 33.4 | 0.1 | 60.6 | 6.3 |
| 1 3 −6 | 1.5832 | 58.23 | 2 | 479.3 | 16.5 | 94.9 | 15.4 |
| 1 4 6 | 1.5755 | 58.54 | 2 | 207.8 | 3.1 | 74.9 | 9.5 |
| 0 2 8 | 1.5682 | 58.84 | 2 | 351.9 | 8.7 | 51.8 | 4.5 |
| 3 −3 0 | 1.5310 | 60.42 | 2 | 291.6 | 5.6 | 25.9 | 1.1 |
| 2 −4 4 | 1.5096 | 61.36 | 2 | 281.3 | 5.1 | 62.3 | 6.1 |
| 2 0 8 | 1.4970 | 61.94 | 2 | 165.4 | 1.7 | 54.1 | 4.6 |
| 2 −3 6 | 1.4964 | 61.96 | 2 | 38.9 | 0.1 | 74.6 | 8.7 |
| 2 5 2 | 1.4894 | 62.29 | 2 | 34.9 | 0.1 | 70.7 | 7.7 |
| −1 2 8 | 1.4592 | 63.72 | 2 | 310.8 | 5.7 | 43.8 | 2.9 |
| 2 2 8 | 1.4485 | 64.26 | 2 | 481.8 | 13.4 | 144.4 | 30.8 |
| 0 6 0 | 1.4394 | 64.71 | 2 | 245.9 | 3.4 | 82.5 | 9.9 |
| −2 3 6 | 1.4296 | 65.21 | 2 | 182.1 | 1.9 | 117.8 | 20.1 |
| 1 5 −4 | 1.4282 | 65.28 | 2 | 368.7 | 7.6 | 45.7 | 3.0 |
| 1 4 −6 | 1.4168 | 65.87 | 2 | 225.5 | 2.8 | 114.5 | 18.7 |
| 1 5 6 | 1.3928 | 67.15 | 2 | 303.2 | 4.8 | 66.0 | 6.1 |
| 4 0 0 | 1.3831 | 67.69 | 2 | 272.9 | 3.9 | 71.7 | 7.1 |
| 4 −1 2 | 1.3618 | 68.89 | 2 | 45.8 | 0.1 | 92.9 | 11.6 |
| 1 −6 2 | 1.3447 | 69.89 | 2 | 240.2 | 2.8 | 86.8 | 9.9 |

### Limits

As a test, six supercells were drawn from the harmonic phonons' own distribution of displacements, with zero-point motion. This is the rms force that the harmonic constants miss in them, as a share of the whole, at the first of 100, 300 and 600 K where it passes 40%. The test's supercell is smaller than the phonons', and has harmonic constants of its own. A large share need not shift an element's mean frequency much.

| T (K) | All atoms of S3 | F | Ga | Rh | Tl |
| --- | --- | --- | --- | --- | --- |
| 300 | 35% | 34% | 30% | 28% | 54% |
| 600 | 45% | 46% | 40% | 42% | 55% |

Texture, absorption, anomalous scattering and diffuse scattering are left out. The neutron pattern is the nuclei's alone, with no magnetic lines. Neutrons are strongly absorbed by natural Rh, and that absorption is left out. In S3 45% of the rms force at 600 K isn't harmonic, so its values at that temperature and above are rough. For Tl in S3 54% of the rms force isn't harmonic at 300 K, so that element's motion is rough from there. No separate long-range electric term is added to the phonons, so the splitting of longitudinal from transverse optical modes is missing at Γ and rough near it.

## Local structure and the atoms' vibrations of polymorph S3

The phonons here are calculated in the learned interatomic potential that was used for the structure search.

Total scattering and X-ray absorption fine structure see distances between atoms, blurred by vibration. Neighbours tend to move together, so the blur is less than their separate motions would give. For two atoms joined by the unit vector d, the mean square relative displacement is σ² = d·U₁·d + d·U₂·d − 2⟨(d·u₁)(d·u₂)⟩, where U is an atom's own mean square displacement and the last term is summed over all the phonons with their phases.

### Polymorph S3

The phonons are the learned potential's, from a supercell of 2800 atoms and a mesh of 12×8×4 wave vectors. Distances are those of its static structure, with no thermal expansion.

#### Near contacts

Each row is a set of contacts that symmetry makes equal, in the first shell of its two elements. Two elements are listed if their shortest distance is within 1.25 times the larger of their nearest-neighbour distances. A shell ends at the widest gap in their distances that begins within 1.35 times the shortest. σ² is in Å². The last column is the share of the two atoms' separate motion at 300 K that their moving together removes.

| Pair | Length (Å) | In the primitive cell | σ² at 20 K | σ² at 100 K | σ² at 200 K | σ² at 300 K | σ² at 450 K | σ² at 600 K | Correlation |
| --- | --- | --- | --- | --- | --- | --- | --- | --- | --- |
| Ga–F | 1.838 | 1 | 0.0022 | 0.0023 | 0.0024 | 0.0028 | 0.0035 | 0.0044 | 87% |
| Ga–F | 1.838 | 1 | 0.0022 | 0.0023 | 0.0024 | 0.0028 | 0.0036 | 0.0044 | 87% |
| Ga–F | 1.841 | 1 | 0.0023 | 0.0023 | 0.0025 | 0.0029 | 0.0036 | 0.0045 | 87% |
| Ga–F | 1.842 | 1 | 0.0023 | 0.0023 | 0.0025 | 0.0029 | 0.0036 | 0.0045 | 86% |
| Ga–F | 1.854 | 1 | 0.0024 | 0.0024 | 0.0026 | 0.0030 | 0.0039 | 0.0048 | 88% |
| Ga–F | 1.855 | 1 | 0.0024 | 0.0024 | 0.0026 | 0.0030 | 0.0039 | 0.0049 | 88% |
| Ga–F | 1.879 | 1 | 0.0024 | 0.0025 | 0.0027 | 0.0032 | 0.0042 | 0.0053 | 82% |
| Ga–F | 1.883 | 1 | 0.0024 | 0.0025 | 0.0027 | 0.0032 | 0.0042 | 0.0052 | 83% |
| Ga–F | 1.884 | 1 | 0.0024 | 0.0025 | 0.0028 | 0.0032 | 0.0042 | 0.0053 | 83% |
| Ga–F | 1.885 | 1 | 0.0025 | 0.0025 | 0.0028 | 0.0033 | 0.0043 | 0.0054 | 81% |
| Ga–F | 1.887 | 1 | 0.0027 | 0.0028 | 0.0031 | 0.0038 | 0.0050 | 0.0063 | 92% |
| Ga–F | 1.890 | 1 | 0.0026 | 0.0026 | 0.0029 | 0.0035 | 0.0045 | 0.0057 | 82% |
| Ga–F | 1.891 | 1 | 0.0026 | 0.0027 | 0.0030 | 0.0036 | 0.0047 | 0.0060 | 84% |
| Ga–F | 1.891 | 1 | 0.0026 | 0.0027 | 0.0030 | 0.0036 | 0.0048 | 0.0060 | 84% |
| Ga–F | 1.894 | 1 | 0.0026 | 0.0027 | 0.0030 | 0.0035 | 0.0046 | 0.0058 | 82% |
| Ga–F | 1.905 | 1 | 0.0026 | 0.0027 | 0.0030 | 0.0036 | 0.0047 | 0.0060 | 82% |
| Ga–F | 1.907 | 1 | 0.0026 | 0.0027 | 0.0030 | 0.0036 | 0.0048 | 0.0061 | 81% |
| Ga–F | 1.909 | 1 | 0.0030 | 0.0031 | 0.0037 | 0.0046 | 0.0061 | 0.0079 | 90% |
| Ga–F | 1.912 | 1 | 0.0026 | 0.0027 | 0.0031 | 0.0037 | 0.0049 | 0.0062 | 82% |
| Ga–F | 1.918 | 1 | 0.0027 | 0.0028 | 0.0032 | 0.0038 | 0.0051 | 0.0065 | 82% |
| Ga–F | 1.939 | 1 | 0.0031 | 0.0033 | 0.0039 | 0.0049 | 0.0066 | 0.0085 | 81% |
| Ga–F | 1.939 | 1 | 0.0028 | 0.0029 | 0.0034 | 0.0041 | 0.0055 | 0.0070 | 77% |
| Ga–F | 1.939 | 1 | 0.0028 | 0.0029 | 0.0034 | 0.0041 | 0.0055 | 0.0071 | 77% |
| Ga–F | 1.941 | 1 | 0.0032 | 0.0033 | 0.0039 | 0.0049 | 0.0066 | 0.0085 | 81% |
| Rh–F | 2.036 | 1 | 0.0023 | 0.0023 | 0.0026 | 0.0031 | 0.0040 | 0.0050 | 79% |
| Rh–F | 2.039 | 1 | 0.0023 | 0.0023 | 0.0026 | 0.0031 | 0.0040 | 0.0050 | 79% |
| Rh–F | 2.040 | 1 | 0.0023 | 0.0024 | 0.0027 | 0.0032 | 0.0041 | 0.0052 | 78% |
| Rh–F | 2.041 | 1 | 0.0023 | 0.0024 | 0.0026 | 0.0031 | 0.0041 | 0.0051 | 79% |
| Rh–F | 2.042 | 1 | 0.0024 | 0.0024 | 0.0027 | 0.0032 | 0.0042 | 0.0052 | 78% |
| Rh–F | 2.042 | 1 | 0.0024 | 0.0024 | 0.0027 | 0.0032 | 0.0042 | 0.0052 | 78% |
| Rh–F | 2.046 | 1 | 0.0024 | 0.0024 | 0.0027 | 0.0033 | 0.0043 | 0.0054 | 79% |
| Rh–F | 2.047 | 1 | 0.0024 | 0.0025 | 0.0028 | 0.0033 | 0.0043 | 0.0055 | 79% |
| Rh–F | 2.191 | 1 | 0.0029 | 0.0032 | 0.0042 | 0.0054 | 0.0075 | 0.0096 | 77% |
| Rh–F | 2.209 | 1 | 0.0031 | 0.0035 | 0.0046 | 0.0061 | 0.0085 | 0.0110 | 75% |
| Rh–F | 2.255 | 1 | 0.0040 | 0.0044 | 0.0059 | 0.0079 | 0.0112 | 0.0146 | 59% |
| Rh–F | 2.257 | 1 | 0.0039 | 0.0042 | 0.0056 | 0.0075 | 0.0105 | 0.0137 | 66% |
| Rh–F | 2.264 | 1 | 0.0040 | 0.0043 | 0.0058 | 0.0078 | 0.0110 | 0.0144 | 65% |
| Rh–F | 2.272 | 1 | 0.0041 | 0.0046 | 0.0063 | 0.0085 | 0.0121 | 0.0158 | 57% |
| Rh–F | 2.572 | 1 | 0.0070 | 0.0164 | 0.0300 | 0.0440 | 0.0654 | 0.0869 | −8% |
| Tl–F | 2.515 | 1 | 0.0046 | 0.0064 | 0.0101 | 0.0142 | 0.0208 | 0.0274 | 62% |
| Tl–F | 2.533 | 1 | 0.0047 | 0.0067 | 0.0107 | 0.0151 | 0.0220 | 0.0291 | 60% |
| Tl–F | 2.566 | 1 | 0.0048 | 0.0063 | 0.0099 | 0.0139 | 0.0202 | 0.0267 | 68% |
| Tl–F | 2.591 | 1 | 0.0047 | 0.0067 | 0.0107 | 0.0152 | 0.0222 | 0.0294 | 59% |
| Tl–F | 2.603 | 1 | 0.0052 | 0.0070 | 0.0111 | 0.0158 | 0.0231 | 0.0305 | 66% |
| Tl–F | 2.604 | 1 | 0.0048 | 0.0070 | 0.0115 | 0.0163 | 0.0239 | 0.0315 | 57% |
| Tl–F | 2.613 | 1 | 0.0055 | 0.0078 | 0.0127 | 0.0181 | 0.0266 | 0.0351 | 59% |
| Tl–F | 2.614 | 1 | 0.0049 | 0.0080 | 0.0135 | 0.0193 | 0.0284 | 0.0376 | 50% |
| Tl–F | 2.653 | 1 | 0.0058 | 0.0084 | 0.0139 | 0.0200 | 0.0293 | 0.0388 | 60% |
| Tl–F | 2.660 | 1 | 0.0055 | 0.0095 | 0.0164 | 0.0238 | 0.0350 | 0.0464 | 45% |
| Tl–F | 2.661 | 1 | 0.0057 | 0.0087 | 0.0144 | 0.0208 | 0.0305 | 0.0404 | 57% |
| Tl–F | 2.666 | 1 | 0.0049 | 0.0072 | 0.0117 | 0.0167 | 0.0244 | 0.0323 | 33% |
| Tl–F | 2.677 | 1 | 0.0048 | 0.0071 | 0.0116 | 0.0166 | 0.0242 | 0.0320 | 32% |
| Tl–F | 2.685 | 1 | 0.0058 | 0.0092 | 0.0155 | 0.0223 | 0.0329 | 0.0436 | 53% |
| Tl–F | 2.687 | 1 | 0.0051 | 0.0076 | 0.0124 | 0.0178 | 0.0260 | 0.0344 | 31% |
| Tl–F | 2.709 | 1 | 0.0050 | 0.0075 | 0.0124 | 0.0177 | 0.0260 | 0.0344 | 28% |
| Tl–F | 2.710 | 1 | 0.0057 | 0.0085 | 0.0140 | 0.0201 | 0.0296 | 0.0392 | 58% |
| Tl–F | 2.729 | 1 | 0.0050 | 0.0090 | 0.0155 | 0.0224 | 0.0330 | 0.0437 | 40% |
| Tl–F | 2.750 | 1 | 0.0067 | 0.0111 | 0.0192 | 0.0279 | 0.0413 | 0.0548 | 39% |
| Tl–F | 2.761 | 1 | 0.0067 | 0.0111 | 0.0193 | 0.0281 | 0.0415 | 0.0550 | 39% |
| Tl–F | 2.772 | 1 | 0.0050 | 0.0095 | 0.0167 | 0.0242 | 0.0357 | 0.0473 | 37% |
| Tl–F | 2.776 | 1 | 0.0063 | 0.0101 | 0.0172 | 0.0249 | 0.0367 | 0.0486 | 51% |
| Tl–F | 2.779 | 1 | 0.0063 | 0.0117 | 0.0205 | 0.0299 | 0.0442 | 0.0586 | 35% |
| Tl–F | 2.788 | 1 | 0.0067 | 0.0130 | 0.0231 | 0.0338 | 0.0500 | 0.0664 | 35% |
| Tl–F | 2.791 | 1 | 0.0052 | 0.0098 | 0.0171 | 0.0249 | 0.0367 | 0.0487 | 34% |
| Tl–F | 2.796 | 1 | 0.0053 | 0.0102 | 0.0179 | 0.0260 | 0.0384 | 0.0509 | 33% |
| Tl–F | 2.812 | 1 | 0.0059 | 0.0097 | 0.0165 | 0.0238 | 0.0351 | 0.0465 | 36% |
| Tl–F | 2.837 | 1 | 0.0055 | 0.0109 | 0.0192 | 0.0279 | 0.0412 | 0.0546 | 30% |
| Tl–F | 2.849 | 1 | 0.0060 | 0.0101 | 0.0173 | 0.0250 | 0.0369 | 0.0489 | 34% |
| Tl–F | 2.911 | 1 | 0.0065 | 0.0112 | 0.0194 | 0.0282 | 0.0416 | 0.0552 | 44% |
| Tl–F | 2.918 | 1 | 0.0059 | 0.0122 | 0.0219 | 0.0320 | 0.0474 | 0.0629 | 23% |
| Tl–F | 2.943 | 1 | 0.0086 | 0.0216 | 0.0405 | 0.0598 | 0.0891 | 0.1185 | −11% |
| Tl–F | 2.961 | 1 | 0.0084 | 0.0192 | 0.0354 | 0.0522 | 0.0776 | 0.1032 | 1% |
| Tl–F | 2.961 | 1 | 0.0065 | 0.0113 | 0.0196 | 0.0285 | 0.0422 | 0.0560 | 39% |
| Tl–F | 2.995 | 1 | 0.0072 | 0.0141 | 0.0252 | 0.0369 | 0.0548 | 0.0727 | 20% |
| Tl–F | 3.006 | 1 | 0.0075 | 0.0149 | 0.0268 | 0.0392 | 0.0582 | 0.0774 | 17% |
| Tl–F | 3.016 | 1 | 0.0075 | 0.0150 | 0.0270 | 0.0396 | 0.0587 | 0.0780 | 16% |
| Tl–F | 3.019 | 1 | 0.0143 | 0.0433 | 0.0835 | 0.1244 | 0.1859 | 0.2476 | −35% |
| Tl–F | 3.029 | 1 | 0.0076 | 0.0151 | 0.0272 | 0.0399 | 0.0593 | 0.0788 | 18% |
| Tl–F | 3.043 | 1 | 0.0069 | 0.0123 | 0.0217 | 0.0316 | 0.0468 | 0.0621 | 29% |
| Tl–F | 3.045 | 1 | 0.0075 | 0.0180 | 0.0334 | 0.0492 | 0.0732 | 0.0973 | 11% |
| Tl–F | 3.047 | 1 | 0.0079 | 0.0184 | 0.0338 | 0.0499 | 0.0742 | 0.0986 | 29% |
| Tl–F | 3.082 | 1 | 0.0076 | 0.0211 | 0.0398 | 0.0588 | 0.0876 | 0.1165 | 7% |
| Tl–F | 3.082 | 1 | 0.0069 | 0.0125 | 0.0220 | 0.0321 | 0.0475 | 0.0631 | 27% |
| Tl–F | 3.087 | 1 | 0.0081 | 0.0187 | 0.0344 | 0.0507 | 0.0755 | 0.1004 | 29% |
| Tl–F | 3.098 | 1 | 0.0053 | 0.0104 | 0.0183 | 0.0266 | 0.0393 | 0.0521 | 16% |
| Tl–F | 3.099 | 1 | 0.0101 | 0.0236 | 0.0442 | 0.0654 | 0.0974 | 0.1296 | −5% |
| Tl–F | 3.101 | 1 | 0.0098 | 0.0225 | 0.0419 | 0.0620 | 0.0923 | 0.1228 | −4% |
| Tl–F | 3.109 | 1 | 0.0080 | 0.0233 | 0.0442 | 0.0655 | 0.0976 | 0.1298 | 7% |
| Tl–F | 3.117 | 1 | 0.0110 | 0.0288 | 0.0544 | 0.0807 | 0.1204 | 0.1603 | −20% |
| Tl–F | 3.133 | 1 | 0.0111 | 0.0289 | 0.0547 | 0.0811 | 0.1209 | 0.1610 | −14% |
| Tl–F | 3.142 | 1 | 0.0054 | 0.0106 | 0.0187 | 0.0272 | 0.0402 | 0.0533 | 14% |
| Tl–F | 3.194 | 1 | 0.0079 | 0.0189 | 0.0352 | 0.0519 | 0.0773 | 0.1027 | 4% |
| Tl–F | 3.197 | 1 | 0.0105 | 0.0265 | 0.0499 | 0.0739 | 0.1102 | 0.1466 | −12% |
| Tl–F | 3.235 | 1 | 0.0073 | 0.0159 | 0.0289 | 0.0425 | 0.0631 | 0.0838 | 17% |
| Tl–F | 3.256 | 1 | 0.0047 | 0.0066 | 0.0106 | 0.0150 | 0.0219 | 0.0289 | 40% |
| Tl–F | 3.257 | 1 | 0.0059 | 0.0118 | 0.0210 | 0.0306 | 0.0453 | 0.0601 | 10% |
| Tl–F | 3.263 | 1 | 0.0047 | 0.0065 | 0.0104 | 0.0147 | 0.0214 | 0.0283 | 40% |
| Tl–F | 3.264 | 1 | 0.0075 | 0.0168 | 0.0307 | 0.0452 | 0.0672 | 0.0892 | 15% |
| Tl–F | 3.272 | 1 | 0.0049 | 0.0071 | 0.0116 | 0.0165 | 0.0241 | 0.0319 | 49% |
| Tl–F | 3.274 | 1 | 0.0097 | 0.0216 | 0.0401 | 0.0592 | 0.0882 | 0.1173 | 4% |
| Tl–F | 3.291 | 1 | 0.0061 | 0.0126 | 0.0226 | 0.0330 | 0.0489 | 0.0649 | 8% |
| Tl–F | 3.299 | 1 | 0.0049 | 0.0073 | 0.0119 | 0.0170 | 0.0248 | 0.0328 | 47% |
| Tl–F | 3.299 | 1 | 0.0096 | 0.0216 | 0.0401 | 0.0592 | 0.0881 | 0.1172 | 3% |
| Rh–Rh | 2.516 | 1 | 0.0014 | 0.0016 | 0.0022 | 0.0030 | 0.0044 | 0.0057 | 84% |
| Rh–Rh | 2.558 | 1 | 0.0014 | 0.0016 | 0.0023 | 0.0031 | 0.0045 | 0.0059 | 81% |
| Tl–Rh | 2.547 | 1 | 0.0011 | 0.0013 | 0.0019 | 0.0027 | 0.0039 | 0.0051 | 82% |
| Tl–Rh | 2.549 | 1 | 0.0012 | 0.0013 | 0.0020 | 0.0027 | 0.0039 | 0.0051 | 82% |
| Tl–Rh | 2.593 | 1 | 0.0014 | 0.0017 | 0.0026 | 0.0037 | 0.0053 | 0.0071 | 87% |
| Tl–Rh | 2.608 | 1 | 0.0014 | 0.0018 | 0.0028 | 0.0039 | 0.0057 | 0.0075 | 86% |

Where a shell is narrow, a measurement sees its thermal σ² and the static variance of its lengths added together. By kind, and split at any gap of over 0.2 Å, these are:

| Pair | Contacts in the primitive cell | Mean length (Å) | Static variance (Å²) | Thermal σ² at 20 K (Å²) | At 300 K | Range of lengths (Å) | Range of σ² at 300 K |
| --- | --- | --- | --- | --- | --- | --- | --- |
| Ga–F | 24 | 1.890 | 0.0010 | 0.0026 | 0.0036 | 1.838 to 1.941 | 0.0028 to 0.0049 |
| Rh–F from 2.04 Å | 14 | 2.127 | 0.0102 | 0.0029 | 0.0049 | 2.036 to 2.272 | 0.0031 to 0.0085 |
| Rh–F from 2.57 Å | 1 | 2.572 | 0.0000 | 0.0070 | 0.0440 | 2.572 to 2.572 | 0.0440 to 0.0440 |
| Tl–F | 64 | 2.925 | 0.0549 | 0.0067 | 0.0350 | 2.515 to 3.299 | 0.0139 to 0.1244 |
| Rh–Rh | 2 | 2.537 | 0.0004 | 0.0014 | 0.0031 | 2.516 to 2.558 | 0.0030 to 0.0031 |
| Tl–Rh | 4 | 2.574 | 0.0007 | 0.0013 | 0.0032 | 2.547 to 2.608 | 0.0027 to 0.0039 |

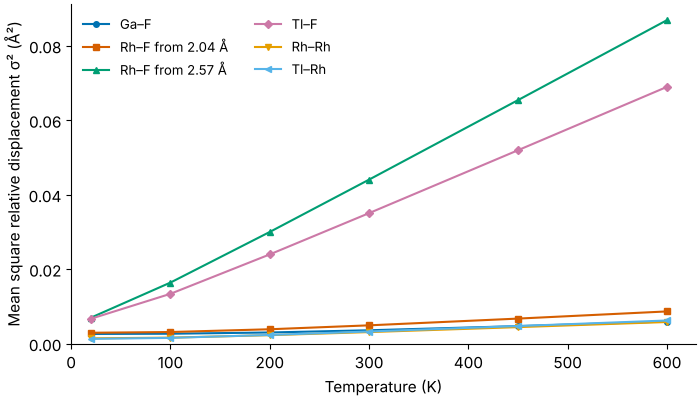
The mean σ² of each kind of near contact in S3. A stiff bond has a small value that rises slowly.

#### Pair distribution

Every pair within 13.5 Å adds a Gaussian of variance σ² at its distance. With ρᵢⱼ(r) the pairs of two elements per Å and per atom, each counted from both of its atoms, ρ the atoms per Å³ and w an element's weight, G(r) = Σ wᵢ·wⱼ·ρᵢⱼ(r)/(⟨w⟩²·r) − 4πr·ρ. Here ρ = 1/15.571. For X-rays w is taken as the atomic number, and for neutrons it is the natural element's scattering length in pymatgen's table. At 300 K, in 1/Å²:

| r (Å) | X-rays | neutrons |
| --- | --- | --- |
| 1.20 | −0.97 | −0.97 |
| 1.30 | −1.05 | −1.05 |
| 1.40 | −1.13 | −1.13 |
| 1.50 | −1.21 | −1.21 |
| 1.60 | −1.29 | −1.29 |
| 1.70 | −1.35 | −1.32 |
| 1.80 | −0.90 | 0.23 |
| 1.90 | −0.32 | 2.08 |
| 2.00 | −0.79 | 0.18 |
| 2.10 | −1.21 | −0.87 |
| 2.20 | −1.48 | −1.29 |
| 2.30 | −1.56 | −1.38 |
| 2.40 | −1.49 | −1.28 |
| 2.50 | 0.48 | 0.28 |
| 2.60 | 1.47 | 2.28 |
| 2.70 | −0.26 | 2.28 |
| 2.80 | −0.85 | 1.05 |
| 2.90 | −1.16 | 0.15 |
| 3.00 | −1.34 | −0.19 |
| 3.10 | −1.24 | −0.34 |
| 3.20 | −0.56 | −0.22 |
| 3.30 | 0.51 | 0.00 |
| 3.40 | 1.87 | 0.22 |
| 3.50 | 2.92 | 0.44 |
| 3.60 | 2.51 | 0.17 |
| 3.70 | 1.67 | −0.07 |
| 3.80 | 1.26 | −0.14 |
| 3.90 | 0.83 | −0.39 |
| 4.00 | 0.24 | −0.48 |
| 4.10 | −0.45 | −0.53 |
| 4.20 | −0.83 | −0.71 |
| 4.30 | −0.71 | −0.65 |
| 4.40 | −0.37 | −0.50 |
| 4.50 | −0.09 | −0.35 |
| 4.60 | −0.12 | −0.12 |
| 4.70 | −0.49 | 0.12 |
| 4.80 | −0.83 | 0.25 |
| 4.90 | −0.92 | 0.20 |
| 5.00 | −0.64 | 0.25 |
| 5.10 | −0.09 | 0.47 |
| 5.20 | 0.26 | 0.62 |
| 5.30 | 0.36 | 0.57 |
| 5.40 | 0.63 | 0.58 |
| 5.50 | 1.08 | 0.78 |
| 5.60 | 1.01 | 0.73 |
| 5.70 | 0.49 | 0.49 |
| 5.80 | 0.00 | 0.20 |
| 5.90 | −0.34 | −0.11 |
| 6.00 | −0.65 | −0.46 |
| 6.10 | −1.09 | −0.87 |
| 6.20 | −1.61 | −1.20 |
| 6.30 | −1.92 | −1.33 |
| 6.40 | −1.74 | −1.18 |
| 6.50 | −0.91 | −0.62 |
| 6.60 | 0.18 | 0.02 |
| 6.70 | 0.86 | 0.32 |
| 6.80 | 1.20 | 0.42 |
| 6.90 | 1.40 | 0.55 |
| 7.00 | 1.55 | 0.77 |
| 7.10 | 1.35 | 0.91 |
| 7.20 | 0.89 | 0.86 |
| 7.30 | 0.67 | 0.66 |
| 7.40 | 0.55 | 0.32 |
| 7.50 | 0.39 | 0.02 |
| 7.60 | 0.26 | −0.11 |
| 7.70 | 0.17 | −0.17 |
| 7.80 | 0.12 | −0.17 |
| 7.90 | 0.07 | −0.10 |
| 8.00 | −0.15 | −0.15 |

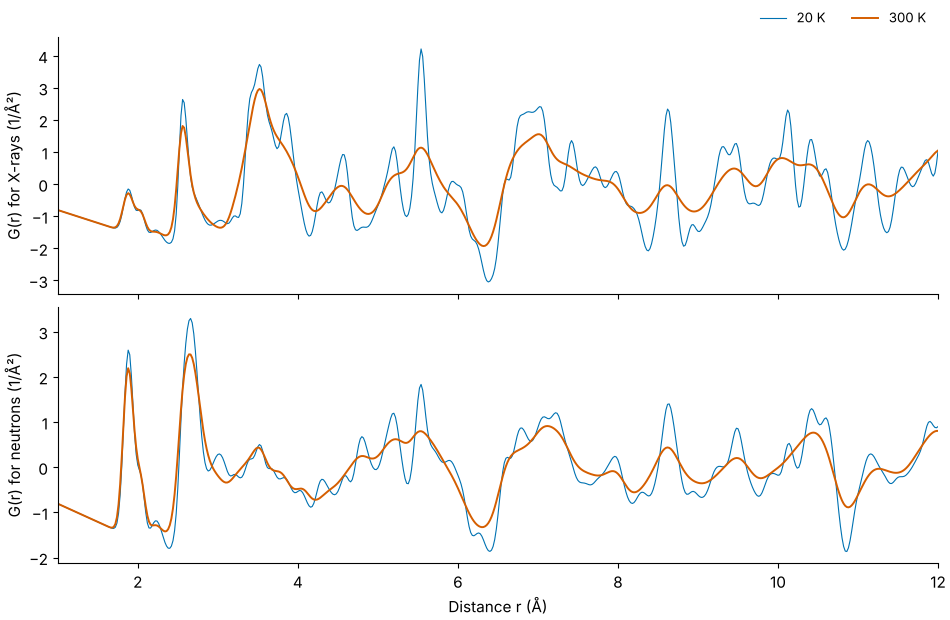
The reduced pair distribution function of S3 at 20 and 300 K, weighted for X-rays and for neutrons. The peaks' widths come from harmonic vibration alone, with no instrument's blur.

#### Kinetic energies and isotopes

An atom's kinetic energy K is half of its share of every mode's energy, and its mean force constant is its mass times its mean square angular frequency. K exceeds the classical 3kT/2 by an amount that, when hot, goes as the force constant over the mass, so among one element's sites the stiffest draws the heavy isotopes most. Modes too soft to count elsewhere are given their classical energy here. For a nominal isotope one unit heavier than the element's mean mass m, whether or not it has one, ln β = (K/kT − 3/2)/(m + 1), to first order in the mass. For the first site below at 300 K that is (47.643/25.852 − 1.5)/(19.00 + 1) = 17.15×10⁻³. Between two phases at equilibrium the difference of their 1000 ln β is the vibrational part of the fractionation, per thousand. In the heaviest elements the nucleus's size matters more.

| Element | Atoms | Nearest neighbour (Å) | K at 20 K (meV) | K at 300 K | K at 600 K | Force constant (N/m) | 1000 ln β at 300 K | At 600 K |
| --- | --- | --- | --- | --- | --- | --- | --- | --- |
| F | 1 | 1.912 | 30.190 | 47.643 | 82.231 | 144 | 17.15 | 4.52 |
| F | 1 | 1.918 | 30.119 | 47.580 | 82.194 | 142 | 17.03 | 4.49 |
| F | 1 | 1.941 | 25.355 | 44.815 | 80.675 | 95 | 11.68 | 3.02 |
| F | 1 | 1.939 | 25.034 | 44.703 | 80.618 | 93 | 11.46 | 2.96 |
| F | 1 | 1.883 | 30.051 | 47.706 | 82.274 | 145 | 17.27 | 4.56 |
| F | 1 | 1.884 | 29.942 | 47.675 | 82.258 | 145 | 17.21 | 4.55 |
| F | 1 | 1.890 | 27.345 | 45.947 | 81.296 | 114 | 13.87 | 3.62 |
| F | 1 | 1.894 | 27.426 | 45.946 | 81.293 | 114 | 13.87 | 3.61 |
| F | 1 | 1.838 | 26.834 | 46.236 | 81.493 | 121 | 14.43 | 3.81 |
| F | 1 | 1.838 | 26.961 | 46.271 | 81.511 | 121 | 14.49 | 3.82 |
| F | 1 | 1.854 | 24.872 | 45.473 | 81.080 | 108 | 12.95 | 3.41 |
| F | 1 | 1.855 | 24.885 | 45.457 | 81.070 | 108 | 12.92 | 3.40 |
| F | 1 | 1.905 | 30.380 | 47.735 | 82.283 | 145 | 17.33 | 4.57 |
| F | 1 | 1.907 | 30.448 | 47.781 | 82.309 | 146 | 17.41 | 4.60 |
| F | 1 | 1.879 | 28.252 | 46.733 | 81.749 | 129 | 15.39 | 4.05 |
| F | 1 | 1.885 | 28.534 | 46.637 | 81.680 | 126 | 15.20 | 3.99 |
| F | 1 | 1.939 | 30.166 | 47.427 | 82.102 | 139 | 16.73 | 4.40 |
| F | 1 | 1.939 | 30.125 | 47.417 | 82.097 | 139 | 16.71 | 4.39 |
| F | 1 | 1.909 | 21.922 | 43.815 | 80.168 | 80 | 9.74 | 2.53 |
| F | 1 | 1.887 | 22.643 | 44.339 | 80.457 | 89 | 10.76 | 2.81 |
| F | 1 | 1.841 | 26.734 | 46.093 | 81.412 | 118 | 14.15 | 3.73 |
| F | 1 | 1.842 | 26.868 | 46.132 | 81.432 | 119 | 14.22 | 3.75 |
| F | 1 | 1.891 | 24.506 | 44.963 | 80.783 | 99 | 11.96 | 3.12 |
| F | 1 | 1.891 | 24.331 | 44.899 | 80.749 | 98 | 11.84 | 3.09 |
| Ga | 1 | 1.838 | 24.063 | 45.000 | 80.819 | 367 | 3.40 | 0.89 |
| Ga | 1 | 1.854 | 23.639 | 44.898 | 80.761 | 360 | 3.35 | 0.88 |
| Ga | 1 | 1.838 | 24.085 | 45.012 | 80.826 | 368 | 3.41 | 0.89 |
| Ga | 1 | 1.879 | 23.924 | 44.924 | 80.764 | 360 | 3.36 | 0.88 |
| Rh | 1 | 2.040 | 17.749 | 42.164 | 79.299 | 287 | 1.26 | 0.32 |
| Rh | 1 | 2.041 | 17.519 | 42.082 | 79.256 | 280 | 1.23 | 0.32 |
| Rh | 1 | 2.039 | 18.816 | 42.492 | 79.468 | 315 | 1.38 | 0.36 |
| Rh | 1 | 2.036 | 18.793 | 42.485 | 79.465 | 315 | 1.38 | 0.36 |
| Tl | 1 | 2.515 | 5.325 | 39.051 | 77.693 | 45 | 0.05 | 0.01 |
| Tl | 1 | 2.566 | 5.294 | 39.063 | 77.699 | 47 | 0.05 | 0.01 |
| Tl | 1 | 2.604 | 5.223 | 39.043 | 77.689 | 43 | 0.05 | 0.01 |
| Tl | 1 | 2.593 | 7.603 | 39.472 | 77.906 | 114 | 0.13 | 0.03 |
| Tl | 1 | 2.591 | 5.187 | 39.036 | 77.686 | 42 | 0.05 | 0.01 |
| Tl | 1 | 2.533 | 5.208 | 39.035 | 77.685 | 42 | 0.05 | 0.01 |
| Tl | 1 | 2.603 | 5.211 | 39.051 | 77.693 | 45 | 0.05 | 0.01 |
| Tl | 1 | 2.547 | 8.637 | 39.664 | 78.004 | 146 | 0.17 | 0.04 |

### Limits

As a test, six supercells were drawn from the harmonic phonons' own distribution of displacements, with zero-point motion. This is the rms force that the harmonic constants miss in them, as a share of the whole, at the first of 100, 300 and 600 K where it passes 40%. The test's supercell is smaller than the phonons', and has harmonic constants of its own. A large share need not shift an element's mean frequency much.

| T (K) | All atoms of S3 | F | Ga | Rh | Tl |
| --- | --- | --- | --- | --- | --- |
| 300 | 35% | 34% | 30% | 28% | 54% |
| 600 | 45% | 46% | 40% | 42% | 55% |

The motion is harmonic, so the peaks are symmetric. These values have no error bar of their own. The potential has no spins, so magnetic order, its heat capacity and its coupling to the lattice are left out. In S3 45% of the rms force at 600 K isn't harmonic, so its values at that temperature and above are rough. For Tl in S3 54% of the rms force isn't harmonic at 300 K, so that element's motion is rough from there. No separate long-range electric term is added to the phonons, so the splitting of longitudinal from transverse optical modes is missing at Γ and rough near it. The Tl–F shell has no clear end, as the next distance after 3.299 Å is 3.412 Å. Neutrons are strongly absorbed by natural Rh, and that absorption is left out.

## Optical properties of Tl2GaRhF6 in polymorph S3

It is one ordered structure, in space group P1.

#### Set-up

The cell has 40 atoms, and these vectors in Å, which fix the axes x, y and z and all fractional coordinates: a₁ = (5.5358, 0.0122, 0.0089); a₂ = (0.2866, 8.6006, 0.0019); a₃ = (1.7633, 0.9070, 13.0548). The ground state is that of r²SCAN+rVV10 in VASP, at 600 eV on a 3×2×2 mesh, with 408 valence electrons. No Hubbard U is added. The spins are all under 0.05 μB, as in the relaxation, which need not be the lowest order.

```
       N       E                     dE             d eps       ncg     rms          rms(c)
DAV:   1     0.105595868996E+05    0.10560E+05   -0.20440E+05  8048   0.261E+03
DAV:   2     0.205315113981E+04   -0.85064E+04   -0.82154E+04  8392   0.120E+03
DAV:   3    -0.373737002183E+03   -0.24269E+04   -0.22898E+04 10600   0.674E+02
DAV:   4    -0.835520625267E+03   -0.46178E+03   -0.44110E+03 13152   0.297E+02
DAV:   5    -0.875236330768E+03   -0.39716E+02   -0.37552E+02 14168   0.972E+01
DAV:   6    -0.877656299606E+03   -0.24200E+01   -0.22744E+01 14088   0.203E+01    0.671E+01
DAV:   7    -0.712489862469E+03    0.16517E+03   -0.14293E+02 11576   0.614E+01    0.392E+01
DAV:   8    -0.708067386479E+03    0.44225E+01   -0.20056E+01 13360   0.194E+01    0.342E+01
DAV:   9    -0.707849661454E+03    0.21773E+00   -0.95316E+00 13848   0.149E+01    0.239E+01
DAV:  10    -0.708021873934E+03   -0.17221E+00   -0.11353E+00 10648   0.900E+00    0.943E+00
DAV:  11    -0.708089887722E+03   -0.68014E-01   -0.57153E-01 13488   0.390E+00    0.212E+00
DAV:  12    -0.708100155407E+03   -0.10268E-01   -0.55637E-02 13624   0.141E+00    0.129E+00
DAV:  13    -0.708101035797E+03   -0.88039E-03   -0.14402E-02 14712   0.546E-01    0.127E+00
DAV:  14    -0.708102169639E+03   -0.11338E-02   -0.35066E-03 14416   0.302E-01    0.107E+00
DAV:  15    -0.708102414060E+03   -0.24442E-03   -0.92146E-03 12944   0.720E-01    0.150E-01
DAV:  16    -0.708102521664E+03   -0.10760E-03   -0.26283E-03 13648   0.311E-01    0.108E-01
DAV:  17    -0.708102537598E+03   -0.15934E-04   -0.44719E-04 13272   0.966E-02    0.145E-01
DAV:  18    -0.708102375116E+03    0.16248E-03   -0.12369E-04  9616   0.876E-02    0.929E-02
DAV:  19    -0.708102167835E+03    0.20728E-03   -0.10436E-04  9424   0.730E-02    0.415E-02
DAV:  20    -0.708102122753E+03    0.45082E-04   -0.64823E-05  8568   0.517E-02    0.206E-02
DAV:  21    -0.708102112769E+03    0.99841E-05   -0.15848E-05  5824   0.295E-02
   1 F= -.70810211E+03 E0= -.70810211E+03  d E =-.210379E-24  mag=    -0.0000
```

Its density was then held while many empty bands were found on other meshes. ε₂ is the sum of the squared dipoles of all the vertical transitions at each energy, broadened by Gaussians of 0.1 eV, since tetrahedra need too much memory in so large a cell. This treats electrons and holes as independent, so it has no excitons, no local fields and no transitions that need a phonon. These are the optical run's main settings.

```
ENCUT = 600
NBANDS = 386
ISMEAR = 0
SIGMA = 0.1
ISPIN = 2
METAGGA = R2SCAN
LUSE_VDW = True
BPARAM = 11.95
CPARAM = 0.0093
ICHARG = 11
LOPTICS = True
OMEGAMAX = 120
NEDOS = 12001
CSHIFT = 1e-06
```

#### Convergence

On the 3×1×1 mesh VASP's real part begins with the static tensor:

```
  frequency dependent      REAL DIELECTRIC FUNCTION (independent particle, no local field effects) density-density
     E(ev)        X           Y           Z
    0.000000    6.805135    5.455338    3.441220
```

On the 4×2×2 mesh VASP's real part begins with the static tensor:

```
  frequency dependent      REAL DIELECTRIC FUNCTION (independent particle, no local field effects) density-density
     E(ev)        X           Y           Z
    0.000000    6.690897    5.180064    3.442631
```

| Mesh | Distinct points | Bands | Complete to (eV) | Least direct gap (eV) | ε₁(0) along x | Along y | Along z | Mean |
| --- | --- | --- | --- | --- | --- | --- | --- | --- |
| 3×1×1 | 2 | 392 | 24.83 | 0.734 | 6.798 | 5.452 | 3.441 | 5.230 |
| 4×2×2 | 12 | 400 | 25.31 | 0.649 | 6.686 | 5.177 | 3.442 | 5.102 |

A run is complete up to its top band's lowest level, measured from the valence top. VASP rounds the number of bands up to suit its processors, so two meshes can have unlike numbers. The finer mesh is the one used from here on. As a check, the static limit was also summed directly from the dipoles at the mesh's points, as ε = 1 + (8π e²/V) Σ w r²/ΔE, where r² is the squared dipole as a mean over x, y and z, with e² = 14.400 eV Å, V = 621.37 Å³ and w each point's weight with its spins. That gives 5.102, against 5.105 from VASP. Up to 22 eV, where both runs are complete, this sum is 5.056 on the coarser mesh and 4.916 on the finer. The table shows how this sum and the oscillator strengths build up with the transitions' energy.

| Up to (eV) | ε₁(0) so far | Electrons' worth of strength |
| --- | --- | --- |
| 1 | 1.052 | 0.02 |
| 2 | 1.262 | 0.20 |
| 3 | 2.456 | 3.27 |
| 4 | 2.862 | 5.46 |
| 5 | 3.104 | 7.75 |
| 6 | 3.413 | 12.01 |
| 7 | 3.716 | 17.80 |
| 8 | 3.978 | 24.41 |
| 10 | 4.298 | 35.89 |
| 12 | 4.455 | 44.30 |
| 14 | 4.581 | 53.92 |
| 16 | 4.700 | 65.94 |
| 18 | 4.792 | 77.98 |
| 20 | 4.863 | 89.40 |
| 22 | 4.916 | 99.84 |
| 24 | 4.958 | 109.98 |
| 26 | 4.996 | 120.58 |
| 28 | 5.026 | 130.49 |
| 30 | 5.049 | 139.19 |
| all | 5.102 | 170.05 |

A complete set of bands would give about the cell's 408 electrons, so 238 are missing, all in transitions above 25.31 eV. One electron's strength at the energy ΔE adds (4π e² ħ²/mV)/ΔE² = 2.22 eV²/ΔE² to the static permittivity. So the permittivity here is too low, by at most 238 × 2.22/25.31² = 0.82, and by less as far as those transitions lie higher.

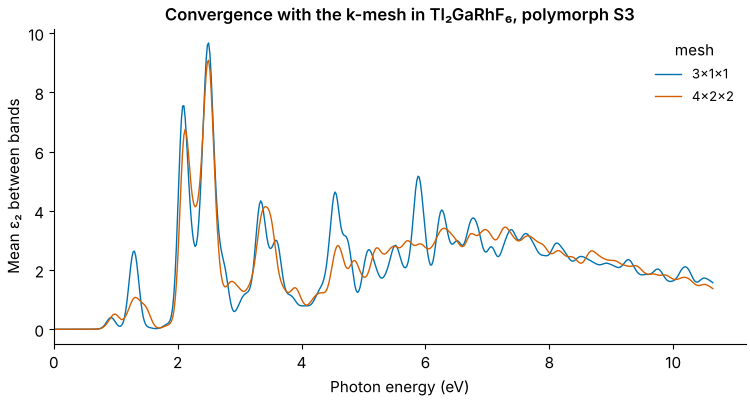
The mean ε₂ of transitions between bands on each k-mesh, as calculated, with no shift and no further smoothing.

#### The gap

The band edges were sought on the finer mesh and in a further run at the held density, at Γ and at the band edges' own points. These are VASP's levels in eV round the gap, where the edges and the least direct gap lie. The two spins have the same levels, so either stands for both.

```
 spin component 1
 k-point     2 :       0.0000    0.3333    0.0000
  band No.  band energies     occupation
    203       2.7094      1.00000
    204       2.8040      1.00000
    205       3.8177      0.00000
    206       4.0906      0.00000
 spin component 1
 k-point     1 :       0.5000    0.0000    0.0000
  band No.  band energies     occupation
    203       2.5589      1.00000
    204       2.7940      1.00000
    205       3.4436      0.00000
    206       3.6627      0.00000
```

So r²SCAN+rVV10 has the valence top at (0, 0.333, 0) and the conduction bottom at (0.5, 0, 0), and its gap is 3.4436 − 2.8040 = 0.640 eV. The least direct gap is 0.650 eV, at (0.5, 0, 0).

A semilocal functional tends to make gaps too narrow, so the levels were calculated again in the hybrid HSE06. A gap needs fewer k-points than a spectrum does. It was run at 500 eV on a 3×2×1 mesh, with the band edges' own points added at no weight where the mesh lacks them. r²SCAN was run first with the same settings and no rVV10, to give the starting orbitals and a gap to compare with.

```
 spin component 1
 k-point     3 :       0.0000    0.5000    0.0000
  band No.  band energies     occupation
    203       2.7323      1.00000
    204       2.8236      1.00000
    205       3.8643      0.00000
    206       4.1167      0.00000
 spin component 1
 k-point     6 :       0.5000    0.0000    0.0000
  band No.  band energies     occupation
    203       2.5801      1.00000
    204       2.8129      1.00000
    205       3.4713      0.00000
    206       3.6860      0.00000
```

Its gap is 3.4713 − 2.8236 = 0.648 eV, and its least direct gap among these few points 0.658 eV. The hybrid then took these settings and cycles.

```
ENCUT = 500
NBANDS = 216
ISPIN = 2
GGA = PE
LHFCALC = True
HFSCREEN = 0.20787
PRECFOCK = Fast
```

```
       N       E                     dE             d eps       ncg     rms          rms(c)
DAV:   1    -0.218181070050E+03   -0.21818E+03   -0.56482E+00  8064   0.138E+01    0.374E+00
DAV:   2    -0.218302424538E+03   -0.12135E+00   -0.77368E-01  7680   0.498E+00    0.301E+00
DAV:   3    -0.218308226376E+03   -0.58018E-02   -0.83106E-02  9608   0.133E+00    0.255E+00
DAV:   4    -0.218304441624E+03    0.37848E-02   -0.74255E-03  4656   0.444E-01    0.197E+00
DAV:   5    -0.218301937269E+03    0.25044E-02   -0.23943E-03  3432   0.291E-01    0.149E+00
DAV:   6    -0.218300657501E+03    0.12798E-02   -0.15814E-03  3264   0.247E-01    0.112E+00
DAV:   7    -0.218300052856E+03    0.60465E-03   -0.14951E-03  3264   0.223E-01    0.850E-01
DAV:   8    -0.218299777024E+03    0.27583E-03   -0.11993E-03  3200   0.234E-01
   1 F= -.21829978E+03 E0= -.21829978E+03  d E =-.235124E-52  mag=    -0.0000
```

These are its levels at every point that was run, in spin 1, and in spin 2 where its last digits set a gap.

```
 spin component 1
 k-point     1 :       0.0000    0.0000    0.0000
  band No.  band energies     occupation
    203       1.7606      1.00000
    204       1.7926      1.00000
    205       4.2928      0.00000
    206       4.6466      0.00000
 k-point     2 :       0.3333    0.0000    0.0000
  band No.  band energies     occupation
    203       1.7236      1.00000
    204       1.7586      1.00000
    205       3.8301      0.00000
    206       4.0386      0.00000
 k-point     3 :       0.0000    0.5000    0.0000
  band No.  band energies     occupation
    203       1.7689      1.00000
    204       1.8050      1.00000
    205       4.3991      0.00000
    206       4.6642      0.00000
 k-point     4 :       0.3333    0.5000    0.0000
  band No.  band energies     occupation
    203       1.7536      1.00000
    204       1.7675      1.00000
    205       3.8925      0.00000
    206       4.2066      0.00000
 k-point     5 :       0.0000    0.3333    0.0000
  band No.  band energies     occupation
    203       1.7669      1.00000
    204       1.8018      1.00000
    205       4.3710      0.00000
    206       4.6560      0.00000
 k-point     6 :       0.5000    0.0000    0.0000
  band No.  band energies     occupation
    203       1.6879      1.00000
    204       1.7573      1.00000
    205       3.6899      0.00000
    206       3.9161      0.00000
 spin component 2
 k-point     3 :       0.0000    0.5000    0.0000
  band No.  band energies     occupation
    203       1.7689      1.00000
    204       1.8051      1.00000
    205       4.3991      0.00000
    206       4.6642      0.00000
```

The valence top lies at (0, 0.5, 0) and the conduction bottom at (0.5, 0, 0), so the gap is 3.6899 − 1.8051 = 1.885 eV. Among these points the least direct gap is 1.933 eV, at (0.5, 0, 0). At the same settings the hybrid thus changes the gap by +1.237 eV. Those settings, with no rVV10, a lower cutoff and fewer points, take the gap from r²SCAN+rVV10's 0.640 to 0.648 eV, which no error bar here covers. Against the gap of the spectrum's own bands, HSE06's lies 1.8848 − 0.6396 = 1.2452 eV higher. Moving all their empty levels up by that puts their least direct gap at 0.650 + 1.245 = 1.89 eV.

For an error bar both were run again on a 2×1×1 mesh. First r²SCAN, then HSE06:

```
 spin component 1
 k-point     3 :       0.0000    0.3333    0.0000
  band No.  band energies     occupation
    203       2.7100      1.00000
    204       2.7994      1.00000
    205       3.8283      0.00000
    206       4.0988      0.00000
 spin component 1
 k-point     2 :       0.5000    0.0000    0.0000
  band No.  band energies     occupation
    203       2.5607      1.00000
    204       2.7896      1.00000
    205       3.4544      0.00000
    206       3.6821      0.00000
```

```
 spin component 1
 k-point     3 :       0.0000    0.3333    0.0000
  band No.  band energies     occupation
    203       1.7441      1.00000
    204       1.7795      1.00000
    205       4.3610      0.00000
    206       4.6485      0.00000
 spin component 1
 k-point     2 :       0.5000    0.0000    0.0000
  band No.  band energies     occupation
    203       1.6567      1.00000
    204       1.7253      1.00000
    205       3.6837      0.00000
    206       3.9289      0.00000
```

Here the gaps are 3.4544 − 2.7994 = 0.655 eV and 3.6837 − 1.7795 = 1.904 eV, so the hybrid's change is +1.249 eV. HSE06's gaps on the two meshes differ by |1.8848 − 1.9042| = 0.0194 eV.

Heavy atoms' orbitals make up part of the band edges, so r²SCAN was also run with spinors and spin–orbit coupling, self-consistently on a 2×2×1 mesh with the band edges' own points added, and with the spins along z. These are the edges without the coupling, and then with it, where each level holds one electron.

```
 spin component 1
 k-point     3 :       0.0000    0.5000    0.0000
  band No.  band energies     occupation
    203       2.7229      1.00000
    204       2.8122      1.00000
    205       3.8537      0.00000
    206       4.1059      0.00000
 spin component 1
 k-point     2 :       0.5000    0.0000    0.0000
  band No.  band energies     occupation
    203       2.5704      1.00000
    204       2.8015      1.00000
    205       3.4630      0.00000
    206       3.6760      0.00000
```

```
 k-point     3 :       0.0000    0.5000    0.0000
  band No.  band energies     occupation
    405       2.6439      1.00000
    406       2.6439      1.00000
    407       2.8234      1.00000
    408       2.8234      1.00000
    409       3.8346      0.00000
    410       3.8346      0.00000
    411       4.0836      0.00000
    412       4.0836      0.00000
 k-point     2 :       0.5000    0.0000    0.0000
  band No.  band energies     occupation
    405       2.5149      1.00000
    406       2.5149      1.00000
    407       2.7924      1.00000
    408       2.7924      1.00000
    409       3.4393      0.00000
    410       3.4393      0.00000
    411       3.6424      0.00000
    412       3.6424      0.00000
```

The gap goes from 3.4630 − 2.8122 = 0.651 eV to 3.4393 − 2.8234 = 0.616 eV, a change of -0.035 eV. Added to HSE06's gap, that gives 1.85 eV. The spectrum below leaves the coupling out.

#### Which transitions are allowed

A transition's oscillator strength along an axis is f = ΔE |r|² / (ħ²/2m), with r the dipole between its two states, read from VASP's file WAVEDER. It is added up over degenerate levels, for one spin. ħ²/2m is 3.810 eV Å². Here and below, physical constants are CODATA's. V1 is the highest filled band and C1 the lowest empty one. Here a transition counts as allowed if f reaches 0.05 along some axis, as forbidden if it stays under 0.001, and as weak in between. These are the lowest at the points of the further run, among those from at most the 11 highest filled bands to at most the 7 lowest empty ones, with r²SCAN+rVV10's own energies.

At (0.5, 0, 0):

| ΔE (eV) | From | To | r² along x, y, z (Å²) | f along x | f along y | f along z | Kind |
| --- | --- | --- | --- | --- | --- | --- | --- |
| 0.650 | V1 (Rh d 93%) | C1 (Rh d 80%) | 0.0000, 0.0007, 0.0000 | 0.0000 | 0.0001 | 0.0000 | forbidden |
| 0.869 | V1 (Rh d 93%) | C2 (Rh d 80%) | 0.0009, 0.0042, 0.0446 | 0.0002 | 0.0009 | 0.0102 | weak |
| 0.885 | V2 (Rh d 95%) | C1 (Rh d 80%) | 0.0049, 0.1181, 0.0001 | 0.0011 | 0.0274 | 0.0000 | weak |
| 0.972 | V3 (Rh d 91%) | C1 (Rh d 80%) | 0.0112, 0.0260, 0.0005 | 0.0029 | 0.0066 | 0.0001 | weak |
| 1.057 | V4 (Rh d 88%) | C1 (Rh d 80%) | 0.0137, 0.0681, 0.0041 | 0.0038 | 0.0189 | 0.0011 | weak |
| 1.104 | V2 (Rh d 95%) | C2 (Rh d 80%) | 0.0020, 0.0007, 0.0002 | 0.0006 | 0.0002 | 0.0001 | forbidden |
| 1.191 | V3 (Rh d 91%) | C2 (Rh d 80%) | 0.1426, 0.3717, 0.0014 | 0.0446 | 0.1162 | 0.0004 | allowed |
| 1.276 | V4 (Rh d 88%) | C2 (Rh d 80%) | 0.3687, 0.7584, 0.0014 | 0.1235 | 0.2540 | 0.0005 | allowed |
| 1.322 | V5 (Rh d 90%) | C1 (Rh d 80%) | 0.0001, 0.0000, 0.0005 | 0.0001 | 0.0000 | 0.0002 | forbidden |
| 1.528 | V1 (Rh d 93%) | C3 (Rh d 84% and F p 12%) | 0.0013, 0.0003, 0.0130 | 0.0005 | 0.0001 | 0.0052 | weak |

At (0, 0.333, 0):

| ΔE (eV) | From | To | r² along x, y, z (Å²) | f along x | f along y | f along z | Kind |
| --- | --- | --- | --- | --- | --- | --- | --- |
| 1.014 | V1 (Rh d 92%) | C1 (Rh d 74%) | 0.0004, 0.0001, 0.0003 | 0.0001 | 0.0000 | 0.0001 | forbidden |
| 1.108 | V2 (Rh d 96%) | C1 (Rh d 74%) | 0.0061, 0.0052, 0.0002 | 0.0018 | 0.0015 | 0.0001 | weak |
| 1.287 | V1 (Rh d 92%) | C2 (Rh d 74% and F p 13%) | 0.0000, 0.0000, 0.0002 | 0.0000 | 0.0000 | 0.0001 | forbidden |
| 1.328 | V3 (Rh d 94%) | C1 (Rh d 74%) | 0.0029, 0.0017, 0.0001 | 0.0010 | 0.0006 | 0.0000 | weak |
| 1.375 | V4 (Rh d 92%) | C1 (Rh d 74%) | 0.0002, 0.0011, 0.0002 | 0.0001 | 0.0004 | 0.0001 | forbidden |
| 1.381 | V2 (Rh d 96%) | C2 (Rh d 74% and F p 13%) | 0.0054, 0.0005, 0.0003 | 0.0020 | 0.0002 | 0.0001 | weak |
| 1.491 | V1 (Rh d 92%) | C3 (Rh d 83% and F p 12%) | 0.0001, 0.0000, 0.0158 | 0.0000 | 0.0000 | 0.0062 | weak |
| 1.585 | V2 (Rh d 96%) | C3 (Rh d 83% and F p 12%) | 0.0001, 0.0002, 0.0003 | 0.0000 | 0.0001 | 0.0001 | forbidden |
| 1.601 | V3 (Rh d 94%) | C2 (Rh d 74% and F p 13%) | 0.0009, 0.0017, 0.0000 | 0.0004 | 0.0007 | 0.0000 | forbidden |
| 1.648 | V4 (Rh d 92%) | C2 (Rh d 74% and F p 13%) | 0.0003, 0.0000, 0.0000 | 0.0001 | 0.0000 | 0.0000 | forbidden |

At Γ:

| ΔE (eV) | From | To | r² along x, y, z (Å²) | f along x | f along y | f along z | Kind |
| --- | --- | --- | --- | --- | --- | --- | --- |
| 0.956 | V1 (Rh d 93%) | C1 (Rh d 74%) | 0.0000, 0.0000, 0.0000 | 0.0000 | 0.0000 | 0.0000 | forbidden |
| 1.057 | V2 (Rh d 96%) | C1 (Rh d 74%) | 0.0023, 0.0000, 0.0000 | 0.0006 | 0.0000 | 0.0000 | forbidden |
| 1.264 | V3 (Rh d 94%) | C1 (Rh d 74%) | 0.0008, 0.0000, 0.0000 | 0.0003 | 0.0000 | 0.0000 | forbidden |
| 1.286 | V1 (Rh d 93%) | C2 (Rh d 73% and F p 13%) | 0.0000, 0.0000, 0.0000 | 0.0000 | 0.0000 | 0.0000 | forbidden |
| 1.316 | V4 (Rh d 93%) | C1 (Rh d 74%) | 0.0001, 0.0000, 0.0000 | 0.0001 | 0.0000 | 0.0000 | forbidden |
| 1.388 | V2 (Rh d 96%) | C2 (Rh d 73% and F p 13%) | 0.0009, 0.0000, 0.0000 | 0.0003 | 0.0000 | 0.0000 | forbidden |
| 1.530 | V1 (Rh d 93%) | C3 (Rh d 84% and F p 12%) | 0.0000, 0.0008, 0.0123 | 0.0000 | 0.0003 | 0.0049 | weak |
| 1.594 | V3 (Rh d 94%) | C2 (Rh d 73% and F p 13%) | 0.0005, 0.0000, 0.0000 | 0.0002 | 0.0000 | 0.0000 | forbidden |
| 1.632 | V2 (Rh d 96%) | C3 (Rh d 84% and F p 12%) | 0.0006, 0.0006, 0.0001 | 0.0003 | 0.0002 | 0.0000 | forbidden |
| 1.646 | V4 (Rh d 93%) | C2 (Rh d 73% and F p 13%) | 0.0002, 0.0000, 0.0000 | 0.0001 | 0.0000 | 0.0000 | forbidden |

The lowest transition, at (0.5, 0, 0), goes from Rh d 93% to Rh d 80%. It is forbidden. The lowest allowed one at the points listed lies 0.541 eV higher, at (0.5, 0, 0).

#### The spectrum

These are rows of VASP's imaginary part, every 0.1 eV and then every 0.5, on the 4×2×2 mesh, from just under the gap, before any shift.

```
  frequency dependent IMAGINARY DIELECTRIC FUNCTION (independent particle, no local field effects) density-density
     E(ev)      X         Y         Z
    0.400000    0.000000    0.000001    0.000001
    0.500000    0.000012    0.000092    0.000040
    0.600000    0.000135    0.000989    0.000793
    0.700000    0.000622    0.009234    0.005469
    0.800000    0.011741    0.164326    0.028155
    0.900000    0.138040    0.814654    0.038131
    1.000000    0.343378    1.152921    0.034808
    1.100000    0.289281    0.677423    0.037460
    1.200000    0.637872    1.276165    0.022243
    1.300000    1.136398    1.979364    0.013282
    1.400000    1.405384    1.372583    0.033583
    1.500000    1.391461    0.683533    0.086013
    1.600000    0.460151    0.198034    0.063200
    1.700000    0.067022    0.021222    0.050431
    1.800000    0.155499    0.054880    0.111535
    1.900000    0.585798    0.134788    0.124084
    2.000000    6.336182    0.676577    0.084499
    2.100000   17.713422    1.824845    0.119315
    2.200000   13.722128    1.619359    0.196531
    2.300000   10.393642    2.078399    0.234000
    2.400000   14.545259    4.637864    0.137579
    2.500000   21.379589    5.478890    0.067013
    2.600000   12.811840    2.385930    0.063186
    2.700000    3.702465    1.839219    0.073693
    2.800000    1.928080    2.388449    0.107417
    2.900000    2.479704    2.286687    0.109549
    3.000000    1.636586    2.364619    0.111657
    3.100000    1.413875    2.450325    0.112163
    3.200000    1.616564    3.531649    0.211640
    3.300000    2.198522    7.015824    0.264461
    3.400000    2.288453    9.825866    0.278981
    3.500000    2.245602    9.028401    0.275409
    3.600000    2.042897    4.661313    0.330473
    3.700000    1.795943    2.157736    0.440113
    3.800000    1.894737    1.386793    0.439759
    3.900000    2.503243    1.215273    0.516243
    4.000000    1.564776    1.008812    0.490569
    4.100000    1.161771    0.808431    0.509507
    4.200000    1.551699    1.004612    0.651999
    4.300000    1.787166    1.276708    0.601046
    4.400000    1.523295    1.692603    0.690853
    4.500000    1.623805    3.859502    1.227514
    4.600000    2.011395    4.668787    1.715738
    4.700000    1.705606    3.198940    1.625928
    4.800000    2.281241    2.865951    1.499478
    4.900000    2.409036    2.699308    1.512066
    5.000000    2.181539    1.784244    1.379831
    5.100000    2.238990    2.023194    1.956357
    5.200000    2.488524    2.659630    3.048545
    5.300000    2.446367    2.386059    2.904176
    5.400000    3.027468    2.608782    2.199980
    5.500000    3.489311    2.745188    2.139189
    5.600000    3.224851    2.753558    2.333724
    5.700000    3.297114    2.973464    2.767093
    5.800000    2.979529    2.995020    2.522341
    5.900000    2.775240    3.465740    2.399352
    6.000000    2.580140    3.226559    2.609612
    6.100000    2.652591    2.876961    2.743191
    6.200000    3.139166    3.470799    2.946046
    6.300000    3.462613    3.839130    2.960871
    6.400000    3.611668    3.235060    2.975163
    6.500000    3.289207    2.722916    2.974486
    6.600000    2.699110    2.648786    2.982502
    6.700000    3.098599    2.472900    3.801359
    6.800000    2.989388    2.338771    4.201839
    6.900000    2.518678    2.602058    4.795853
    7.000000    2.389765    2.831747    4.827150
    7.100000    2.230813    2.803976    4.059332
    7.200000    2.432252    2.667317    4.498275
    7.300000    2.730567    2.637905    4.996760
    7.400000    2.500622    2.449150    4.622674
    7.500000    2.469201    2.358539    4.075931
    7.600000    2.677988    2.308456    4.273310
    7.700000    2.788305    2.476755    4.135866
    7.800000    2.623072    2.434239    3.872551
    7.900000    2.456133    2.254300    3.920122
    8.000000    2.280163    2.129059    3.358930
    8.100000    2.425040    2.176347    3.197067
    8.200000    2.372697    2.258292    3.129107
    8.300000    2.230669    2.136922    3.030041
    8.400000    2.235208    2.051613    2.945964
    8.500000    2.120685    2.018327    2.570545
    8.600000    2.264481    2.268610    2.849588
    8.700000    2.487438    2.506367    2.918081
    8.800000    2.419102    2.343339    2.696894
    8.900000    2.209499    2.182923    2.705494
    9.000000    2.156073    2.006611    2.820098
    9.100000    2.178050    1.872237    2.806753
    9.200000    2.056970    1.850555    2.613967
    9.300000    1.824877    1.877995    2.680909
    9.400000    1.615923    2.081048    2.740827
    9.500000    1.526607    1.998823    2.430693
    9.600000    1.460722    1.962941    2.123912
    9.700000    1.411434    2.015933    2.168305
    9.800000    1.417702    2.000051    2.070842
    9.900000    1.524742    1.901735    2.008340
   10.000000    1.498098    1.745630    1.844457
   10.100000    1.577243    1.818559    1.741331
   10.200000    1.556936    2.045424    1.665662
   10.300000    1.399788    1.848900    1.588425
   10.400000    1.348333    1.635770    1.445974
   10.500000    1.468070    1.618897    1.453146
   10.600000    1.487893    1.386491    1.409789
   11.000000    1.252277    1.374146    1.304002
   11.500000    1.118421    1.221830    1.327549
   12.000000    1.054829    1.135772    1.286156
   12.500000    1.084803    1.160738    1.237742
   13.000000    1.191167    1.261655    1.578442
   13.500000    1.290380    1.293689    1.435395
   14.000000    1.504837    1.561035    1.557049
   14.500000    1.442825    1.543055    1.495856
   15.000000    1.258315    1.429792    1.285263
   15.500000    1.263334    1.429200    1.368780
   16.000000    1.323711    1.366533    1.380489
   16.500000    1.196785    1.335875    1.208630
   17.000000    1.099777    1.229185    1.170999
   17.500000    1.237163    1.352761    1.199583
   18.000000    1.269686    1.142815    1.381528
   18.500000    1.043654    1.090846    1.114797
   19.000000    0.979930    0.964159    0.915689
   19.500000    1.039209    1.155763    0.939824
   20.000000    0.957315    0.941117    0.843266
   20.500000    0.917470    0.886238    0.816641
   21.000000    0.894817    0.831383    0.833336
   21.500000    0.884242    0.871456    0.868552
   22.000000    0.828358    0.816882    0.839928
   22.500000    0.803968    0.743249    0.789019
   23.000000    0.781632    0.755173    0.797719
   23.500000    0.739291    0.675710    0.821415
```

Every transition under 30 eV was moved up by the 1.245 eV that brings the gap to HSE06's, with its dipole kept, and ε₁ was found again. That takes the mean static permittivity from 5.10 to 4.16, with principal values from 3.11 to 5.49.

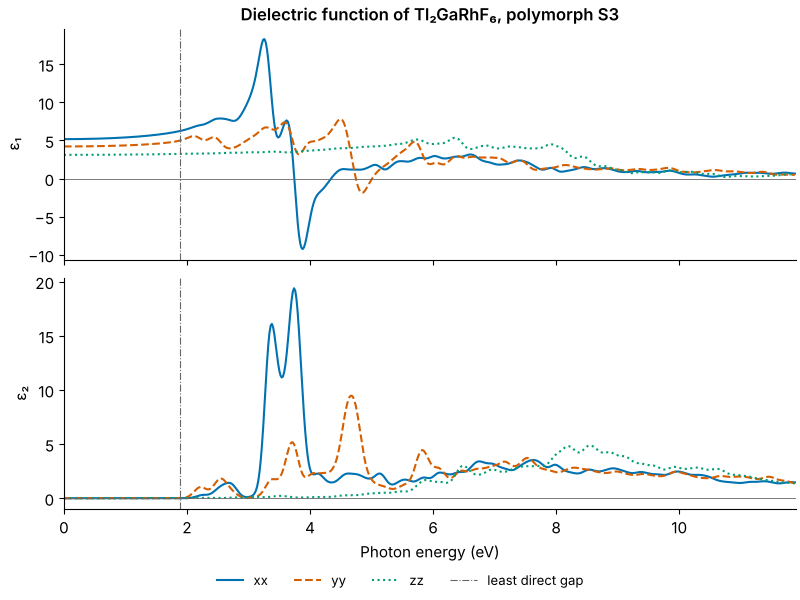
The real (top) and imaginary (bottom) diagonal parts of the dielectric tensor from independent transitions in r²SCAN+rVV10, moved up by 1.25 eV to HSE06's gap, smoothed by 0.05 eV.

The table gives the tensor that results, in the axes above, each value as a mean over 0.02 eV. The complex index is n + ik = √ε, the absorption coefficient is α = 4πk/λ, and the reflectance face on is |(√ε − 1)/(√ε + 1)|². In the table n, k and α are those of the mean of the tensor's diagonal, and R is the mean over its three principal polarisations.

| Energy (eV) | ε₁ xx | ε₁ yy | ε₁ zz | ε₁ xy | ε₁ xz | ε₁ yz | ε₂ xx | ε₂ yy | ε₂ zz | ε₂ xy | ε₂ xz | ε₂ yz | n | k | α (1/µm) | R (%) |
| --- | --- | --- | --- | --- | --- | --- | --- | --- | --- | --- | --- | --- | --- | --- | --- | --- |
| 0.0 | 5.17 | 4.21 | 3.11 | 0.64 | -0.06 | -0.04 | 0.00 | 0.00 | 0.00 | 0.00 | 0.00 | 0.00 | 2.040 | 0.000 | 0.00 | 11.5 |
| 0.5 | 5.22 | 4.24 | 3.11 | 0.66 | -0.06 | -0.04 | 0.00 | 0.00 | 0.00 | 0.00 | 0.00 | 0.00 | 2.047 | 0.000 | 0.00 | 11.6 |
| 0.9 | 5.35 | 4.32 | 3.13 | 0.70 | -0.06 | -0.04 | 0.00 | 0.00 | 0.00 | 0.00 | 0.00 | 0.00 | 2.065 | 0.000 | 0.00 | 11.8 |
| 1.0 | 5.39 | 4.34 | 3.14 | 0.72 | -0.06 | -0.04 | 0.00 | 0.00 | 0.00 | 0.00 | 0.00 | 0.00 | 2.071 | 0.000 | 0.00 | 11.9 |
| 1.1 | 5.44 | 4.37 | 3.14 | 0.73 | -0.06 | -0.04 | 0.00 | 0.00 | 0.00 | 0.00 | 0.00 | 0.00 | 2.079 | 0.000 | 0.00 | 12.0 |
| 1.2 | 5.50 | 4.41 | 3.15 | 0.76 | -0.06 | -0.04 | 0.00 | 0.00 | 0.00 | 0.00 | 0.00 | 0.00 | 2.087 | 0.000 | 0.00 | 12.1 |
| 1.3 | 5.57 | 4.45 | 3.16 | 0.78 | -0.07 | -0.04 | 0.00 | 0.00 | 0.00 | 0.00 | 0.00 | 0.00 | 2.096 | 0.000 | 0.00 | 12.2 |
| 1.4 | 5.65 | 4.50 | 3.17 | 0.81 | -0.07 | -0.04 | 0.00 | 0.00 | 0.00 | 0.00 | 0.00 | 0.00 | 2.107 | 0.000 | 0.00 | 12.4 |
| 1.5 | 5.73 | 4.56 | 3.18 | 0.84 | -0.07 | -0.05 | 0.00 | 0.00 | 0.00 | 0.00 | 0.00 | 0.00 | 2.120 | 0.000 | 0.00 | 12.5 |
| 1.6 | 5.84 | 4.63 | 3.19 | 0.88 | -0.07 | -0.05 | 0.00 | 0.00 | 0.00 | 0.00 | 0.00 | 0.00 | 2.134 | 0.000 | 0.00 | 12.7 |
| 1.7 | 5.95 | 4.72 | 3.20 | 0.93 | -0.07 | -0.05 | 0.00 | 0.00 | 0.00 | 0.00 | 0.00 | 0.00 | 2.151 | 0.000 | 0.00 | 13.0 |
| 1.8 | 6.09 | 4.83 | 3.22 | 0.99 | -0.07 | -0.05 | 0.00 | 0.00 | 0.00 | 0.00 | 0.00 | 0.00 | 2.171 | 0.000 | 0.00 | 13.2 |
| 1.9 | 6.25 | 5.00 | 3.24 | 1.07 | -0.07 | -0.06 | 0.00 | 0.00 | 0.00 | 0.00 | 0.00 | 0.00 | 2.198 | 0.000 | 0.01 | 13.6 |
| 2.0 | 6.46 | 5.29 | 3.26 | 1.17 | -0.07 | -0.06 | 0.00 | 0.06 | 0.02 | 0.00 | 0.00 | 0.00 | 2.237 | 0.006 | 0.12 | 14.1 |
| 2.1 | 6.76 | 5.65 | 3.26 | 1.37 | -0.07 | -0.07 | 0.05 | 0.49 | 0.04 | 0.04 | -0.01 | -0.02 | 2.286 | 0.042 | 0.90 | 14.7 |
| 2.2 | 7.00 | 5.35 | 3.27 | 1.50 | -0.07 | -0.06 | 0.28 | 1.14 | 0.03 | 0.27 | -0.01 | -0.03 | 2.284 | 0.106 | 2.36 | 14.7 |
| 2.3 | 7.12 | 4.90 | 3.28 | 1.51 | -0.07 | -0.05 | 0.30 | 0.84 | 0.04 | 0.31 | -0.01 | -0.03 | 2.259 | 0.087 | 2.03 | 14.3 |
| 2.4 | 7.61 | 5.46 | 3.28 | 1.87 | -0.06 | -0.04 | 0.41 | 0.84 | 0.03 | 0.54 | -0.01 | -0.03 | 2.337 | 0.091 | 2.22 | 15.2 |
| 2.5 | 7.92 | 5.31 | 3.31 | 1.79 | -0.06 | -0.03 | 0.95 | 1.80 | 0.02 | 1.27 | 0.00 | -0.01 | 2.356 | 0.195 | 4.95 | 15.7 |
| 2.6 | 7.85 | 4.17 | 3.36 | 1.05 | -0.07 | -0.05 | 1.31 | 1.79 | 0.02 | 1.45 | -0.01 | 0.00 | 2.275 | 0.228 | 6.02 | 14.9 |
| 2.7 | 7.67 | 3.90 | 3.39 | 0.68 | -0.05 | -0.05 | 1.52 | 0.95 | 0.06 | 1.12 | -0.02 | -0.01 | 2.241 | 0.188 | 5.15 | 14.3 |
| 2.8 | 7.48 | 4.13 | 3.37 | 0.55 | -0.05 | -0.05 | 0.89 | 0.39 | 0.09 | 0.57 | 0.00 | 0.00 | 2.236 | 0.101 | 2.88 | 14.0 |
| 2.9 | 8.58 | 4.64 | 3.39 | 1.05 | -0.05 | -0.06 | 0.13 | 0.05 | 0.04 | 0.07 | 0.01 | 0.00 | 2.353 | 0.016 | 0.48 | 15.3 |
| 3.0 | 10.18 | 5.16 | 3.46 | 1.68 | -0.05 | -0.06 | 0.09 | 0.03 | 0.08 | -0.01 | 0.02 | 0.00 | 2.503 | 0.013 | 0.41 | 16.9 |
| 3.1 | 12.47 | 5.64 | 3.44 | 2.50 | -0.05 | -0.07 | 0.26 | 0.09 | 0.13 | 0.00 | 0.01 | 0.00 | 2.680 | 0.030 | 0.94 | 18.5 |
| 3.2 | 17.42 | 6.36 | 3.43 | 4.09 | -0.03 | -0.07 | 2.35 | 0.30 | 0.10 | 0.65 | 0.04 | 0.00 | 3.015 | 0.152 | 4.93 | 21.0 |
| 3.3 | 18.86 | 6.88 | 3.50 | 4.66 | -0.05 | -0.09 | 13.43 | 1.36 | 0.10 | 3.95 | 0.08 | -0.01 | 3.216 | 0.772 | 25.81 | 23.7 |
| 3.4 | 7.15 | 6.24 | 3.54 | 1.40 | -0.07 | -0.08 | 17.06 | 1.86 | 0.16 | 4.94 | 0.11 | -0.02 | 2.659 | 1.195 | 41.19 | 24.5 |
| 3.5 | 4.83 | 6.77 | 3.50 | 1.51 | -0.14 | -0.07 | 10.94 | 1.67 | 0.23 | 3.56 | 0.15 | -0.01 | 2.413 | 0.887 | 31.47 | 21.9 |
| 3.6 | 8.06 | 7.75 | 3.42 | 2.52 | -0.28 | -0.12 | 11.30 | 3.23 | 0.19 | 5.15 | 0.15 | 0.02 | 2.691 | 0.912 | 33.28 | 22.7 |
| 3.7 | 6.09 | 5.63 | 3.45 | 0.12 | -0.37 | -0.15 | 19.48 | 5.79 | 0.09 | 8.85 | -0.09 | -0.07 | 2.730 | 1.548 | 58.06 | 26.5 |
| 3.8 | -7.42 | 2.67 | 3.54 | -5.77 | -0.14 | -0.08 | 18.45 | 3.77 | 0.06 | 7.15 | -0.21 | -0.07 | 1.875 | 1.980 | 76.26 | 30.1 |
| 3.9 | -9.96 | 3.96 | 3.61 | -6.14 | -0.03 | -0.09 | 6.97 | 1.68 | 0.07 | 2.38 | -0.09 | -0.04 | 1.052 | 1.381 | 54.59 | 34.7 |
| 4.0 | -4.98 | 4.93 | 3.67 | -4.25 | -0.05 | -0.10 | 1.99 | 2.26 | 0.09 | 0.77 | -0.01 | -0.05 | 1.243 | 0.582 | 23.60 | 36.1 |
| 4.1 | -2.06 | 4.86 | 3.70 | -3.47 | -0.09 | -0.07 | 2.39 | 2.31 | 0.11 | 0.88 | 0.02 | -0.05 | 1.560 | 0.515 | 21.38 | 29.1 |
| 4.2 | -1.55 | 5.27 | 3.76 | -3.49 | -0.13 | -0.09 | 2.01 | 2.35 | 0.11 | 0.65 | 0.01 | 0.01 | 1.642 | 0.454 | 19.31 | 29.2 |
| 4.3 | -0.43 | 5.76 | 3.82 | -3.68 | -0.13 | -0.19 | 1.45 | 2.30 | 0.11 | 0.27 | -0.01 | 0.01 | 1.783 | 0.360 | 15.71 | 28.8 |
| 4.4 | 0.60 | 6.94 | 3.94 | -3.77 | -0.10 | -0.25 | 1.45 | 2.90 | 0.16 | -0.46 | -0.02 | -0.04 | 1.992 | 0.378 | 16.84 | 26.5 |
| 4.5 | 1.29 | 8.25 | 3.97 | -3.98 | -0.07 | -0.32 | 1.95 | 5.17 | 0.25 | -1.58 | 0.04 | -0.18 | 2.194 | 0.560 | 25.52 | 23.8 |
| 4.6 | 1.18 | 6.20 | 3.98 | -2.75 | -0.13 | -0.19 | 2.34 | 9.10 | 0.27 | -3.37 | 0.12 | -0.35 | 2.148 | 0.909 | 42.37 | 22.1 |
| 4.7 | 1.20 | 1.72 | 4.02 | -0.62 | -0.23 | -0.02 | 2.24 | 9.75 | 0.28 | -3.53 | 0.12 | -0.33 | 1.872 | 1.092 | 52.04 | 18.8 |
| 4.8 | 1.13 | -2.08 | 4.11 | 0.98 | -0.32 | 0.08 | 2.19 | 6.83 | 0.29 | -2.33 | 0.04 | -0.24 | 1.472 | 1.055 | 51.32 | 21.0 |
| 4.9 | 1.27 | -1.61 | 4.19 | 0.91 | -0.29 | 0.08 | 1.85 | 2.90 | 0.40 | -0.89 | -0.06 | -0.14 | 1.310 | 0.657 | 32.61 | 20.1 |
| 5.0 | 1.69 | -0.07 | 4.18 | 0.60 | -0.21 | 0.06 | 1.76 | 1.64 | 0.44 | -0.45 | -0.04 | -0.07 | 1.459 | 0.439 | 22.24 | 13.8 |
| 5.1 | 1.86 | 1.01 | 4.26 | 0.38 | -0.27 | -0.02 | 2.36 | 1.24 | 0.47 | -0.11 | 0.06 | -0.02 | 1.599 | 0.424 | 21.89 | 10.4 |
| 5.2 | 1.02 | 1.61 | 4.27 | 0.14 | -0.39 | -0.07 | 2.07 | 1.12 | 0.52 | -0.03 | 0.01 | -0.05 | 1.567 | 0.394 | 20.78 | 10.0 |
| 5.3 | 1.51 | 2.19 | 4.38 | 0.02 | -0.45 | -0.06 | 1.18 | 0.85 | 0.48 | 0.04 | -0.07 | -0.06 | 1.661 | 0.253 | 13.57 | 7.8 |
| 5.4 | 2.23 | 2.97 | 4.52 | -0.12 | -0.48 | -0.08 | 1.37 | 0.88 | 0.60 | 0.02 | -0.20 | 0.03 | 1.819 | 0.261 | 14.30 | 9.5 |
| 5.5 | 2.31 | 3.52 | 4.54 | -0.15 | -0.43 | -0.26 | 1.73 | 1.20 | 0.64 | -0.12 | -0.27 | 0.13 | 1.886 | 0.315 | 17.56 | 11.0 |
| 5.6 | 2.15 | 4.14 | 4.80 | 0.15 | -0.45 | -0.63 | 1.68 | 1.40 | 0.61 | -0.14 | -0.33 | 0.01 | 1.949 | 0.317 | 17.96 | 11.8 |
| 5.7 | 2.52 | 5.15 | 5.15 | 0.16 | -0.45 | -0.80 | 1.47 | 2.67 | 0.97 | 0.31 | -0.47 | -0.53 | 2.107 | 0.405 | 23.37 | 13.9 |
| 5.8 | 2.78 | 3.81 | 5.07 | -0.10 | -0.33 | -0.49 | 1.89 | 4.77 | 1.52 | 0.41 | -0.66 | -1.06 | 2.078 | 0.656 | 38.59 | 16.3 |
| 5.9 | 2.54 | 1.79 | 4.61 | -0.42 | -0.02 | 0.22 | 1.88 | 3.91 | 1.75 | 0.50 | -0.71 | -1.16 | 1.855 | 0.678 | 40.53 | 15.6 |
| 6.0 | 3.05 | 2.01 | 4.52 | -0.64 | 0.07 | 0.38 | 1.91 | 2.80 | 1.47 | 0.14 | -0.53 | -0.71 | 1.870 | 0.551 | 33.52 | 14.1 |
| 6.1 | 2.76 | 2.02 | 4.59 | -0.46 | 0.27 | 0.42 | 2.48 | 2.92 | 1.56 | 0.01 | -0.45 | -0.92 | 1.872 | 0.620 | 38.31 | 15.0 |
| 6.2 | 2.60 | 1.75 | 4.66 | -0.47 | 0.16 | 1.01 | 2.24 | 2.10 | 1.39 | 0.06 | -0.05 | -0.67 | 1.812 | 0.527 | 33.13 | 13.8 |
| 6.3 | 2.78 | 2.68 | 5.26 | -0.56 | -0.20 | 0.97 | 2.15 | 1.76 | 1.55 | 0.02 | -0.13 | -0.02 | 1.947 | 0.468 | 29.85 | 13.1 |
| 6.4 | 2.90 | 3.05 | 5.42 | -0.68 | -0.12 | 0.49 | 2.46 | 2.45 | 2.61 | -0.07 | -0.36 | 0.10 | 2.042 | 0.614 | 39.84 | 15.5 |
| 6.5 | 2.87 | 2.62 | 4.32 | -0.79 | -0.09 | 0.55 | 2.36 | 2.56 | 3.16 | -0.32 | -0.20 | -0.17 | 1.938 | 0.695 | 45.80 | 15.1 |
| 6.6 | 3.25 | 2.89 | 3.76 | -0.72 | -0.39 | 0.72 | 2.75 | 2.46 | 2.46 | -0.79 | -0.27 | 0.06 | 1.933 | 0.661 | 44.21 | 14.3 |
| 6.7 | 2.92 | 2.80 | 4.06 | -0.11 | -0.48 | 0.66 | 3.42 | 2.75 | 2.14 | -1.13 | -0.69 | 0.25 | 1.942 | 0.713 | 48.45 | 15.2 |
| 6.8 | 2.27 | 2.74 | 4.28 | 0.53 | -0.15 | 0.54 | 3.35 | 2.73 | 2.20 | -0.80 | -1.11 | 0.47 | 1.903 | 0.725 | 50.00 | 15.5 |
| 6.9 | 2.19 | 2.80 | 4.36 | 0.65 | 0.49 | 0.21 | 3.20 | 2.88 | 2.60 | -0.17 | -1.13 | 0.59 | 1.920 | 0.754 | 52.70 | 16.5 |
| 7.0 | 1.86 | 2.70 | 3.93 | 0.20 | 0.70 | 0.03 | 3.18 | 2.99 | 2.66 | 0.11 | -0.55 | 0.32 | 1.860 | 0.791 | 56.12 | 16.5 |
| 7.1 | 1.83 | 2.71 | 3.95 | 0.09 | 0.49 | 0.18 | 2.82 | 3.29 | 2.43 | -0.21 | -0.60 | 0.41 | 1.850 | 0.769 | 55.32 | 15.9 |
| 7.2 | 1.87 | 2.08 | 4.19 | 0.37 | 0.94 | -0.19 | 2.70 | 3.41 | 2.43 | -0.22 | -0.49 | 0.49 | 1.823 | 0.781 | 57.00 | 16.7 |
| 7.3 | 2.19 | 2.10 | 4.19 | 0.57 | 0.85 | -0.33 | 2.52 | 2.88 | 2.75 | -0.05 | 0.10 | 0.25 | 1.837 | 0.740 | 54.73 | 15.6 |
| 7.4 | 2.42 | 2.50 | 4.14 | 0.65 | 0.41 | -0.44 | 2.95 | 3.12 | 2.85 | 0.36 | 0.17 | -0.07 | 1.905 | 0.780 | 58.52 | 16.3 |
| 7.5 | 2.25 | 2.13 | 3.96 | 0.45 | 0.38 | -0.14 | 3.30 | 3.79 | 2.99 | 0.76 | -0.07 | -0.30 | 1.890 | 0.889 | 67.60 | 17.8 |
| 7.6 | 1.86 | 1.24 | 3.96 | -0.14 | 0.51 | 0.07 | 3.56 | 3.59 | 2.92 | 1.05 | 0.07 | -0.28 | 1.796 | 0.934 | 71.95 | 18.4 |
| 7.7 | 1.35 | 1.12 | 3.94 | -0.77 | 0.29 | 0.16 | 3.49 | 2.88 | 3.02 | 0.59 | 0.25 | -0.05 | 1.721 | 0.909 | 70.96 | 18.3 |
| 7.8 | 1.06 | 1.33 | 4.12 | -0.58 | 0.12 | -0.07 | 2.97 | 2.68 | 2.89 | -0.07 | 0.09 | -0.12 | 1.696 | 0.839 | 66.33 | 17.0 |
| 7.9 | 1.52 | 1.35 | 4.60 | -0.17 | 0.14 | 0.10 | 2.84 | 2.57 | 3.40 | -0.01 | 0.00 | -0.35 | 1.781 | 0.824 | 66.01 | 16.5 |
| 8.0 | 1.09 | 1.49 | 4.27 | -0.22 | 0.10 | 0.35 | 3.22 | 2.36 | 4.11 | 0.14 | -0.05 | -0.29 | 1.766 | 0.915 | 74.16 | 17.7 |
| 8.1 | 0.84 | 1.78 | 4.01 | -0.27 | 0.15 | 0.54 | 2.63 | 2.46 | 4.47 | 0.13 | -0.25 | -0.12 | 1.745 | 0.913 | 74.98 | 17.4 |
| 8.2 | 1.06 | 1.78 | 3.25 | -0.33 | 0.44 | 0.47 | 2.44 | 2.73 | 4.93 | 0.09 | -0.26 | 0.25 | 1.725 | 0.975 | 81.02 | 17.8 |
| 8.3 | 1.17 | 1.52 | 2.54 | -0.36 | 0.57 | 0.19 | 2.29 | 2.86 | 4.42 | -0.02 | -0.03 | 0.17 | 1.640 | 0.972 | 81.79 | 17.3 |
| 8.4 | 1.47 | 1.34 | 2.97 | -0.28 | 0.52 | 0.37 | 2.29 | 2.73 | 4.13 | -0.16 | 0.20 | 0.12 | 1.663 | 0.916 | 78.00 | 16.4 |
| 8.5 | 1.50 | 1.28 | 2.74 | -0.11 | 0.26 | 0.28 | 2.66 | 2.67 | 4.89 | -0.15 | 0.26 | 0.46 | 1.690 | 1.008 | 86.81 | 17.8 |
| 8.6 | 1.18 | 1.16 | 1.89 | -0.04 | 0.35 | -0.11 | 2.60 | 2.52 | 4.84 | -0.03 | 0.03 | 0.38 | 1.584 | 1.048 | 91.38 | 18.1 |
| 8.7 | 1.31 | 1.21 | 1.52 | -0.09 | 0.50 | -0.13 | 2.44 | 2.40 | 4.29 | 0.08 | 0.32 | 0.07 | 1.528 | 0.995 | 87.70 | 16.9 |
| 8.8 | 1.39 | 1.27 | 1.72 | -0.20 | 0.27 | 0.10 | 2.61 | 2.31 | 4.18 | 0.08 | 0.51 | -0.06 | 1.553 | 0.976 | 87.05 | 16.6 |
| 8.9 | 1.22 | 1.38 | 1.30 | -0.28 | 0.00 | 0.26 | 2.78 | 2.39 | 4.29 | -0.03 | 0.42 | 0.11 | 1.534 | 1.028 | 92.71 | 17.7 |
| 9.0 | 0.93 | 1.19 | 1.12 | -0.14 | 0.07 | 0.22 | 2.72 | 2.51 | 3.90 | -0.18 | 0.22 | 0.31 | 1.468 | 1.037 | 94.59 | 17.9 |
| 9.1 | 0.84 | 1.06 | 1.06 | -0.01 | 0.11 | 0.01 | 2.51 | 2.29 | 3.93 | -0.03 | 0.44 | 0.45 | 1.424 | 1.021 | 94.17 | 17.3 |
| 9.2 | 0.86 | 1.13 | 0.64 | -0.13 | -0.21 | -0.26 | 2.31 | 2.19 | 3.62 | 0.04 | 0.36 | 0.32 | 1.364 | 0.992 | 92.53 | 16.7 |
| 9.3 | 1.05 | 1.25 | 0.81 | -0.14 | -0.13 | -0.27 | 2.36 | 2.12 | 3.20 | -0.02 | 0.15 | 0.03 | 1.378 | 0.929 | 87.54 | 15.4 |
| 9.4 | 0.88 | 1.24 | 0.83 | -0.16 | -0.12 | -0.10 | 2.45 | 2.29 | 3.22 | -0.05 | 0.19 | -0.02 | 1.380 | 0.961 | 91.55 | 16.2 |
| 9.5 | 0.80 | 1.10 | 0.83 | -0.10 | -0.18 | -0.13 | 2.28 | 2.18 | 3.02 | -0.11 | 0.15 | -0.02 | 1.335 | 0.934 | 89.93 | 15.5 |
| 9.6 | 0.88 | 1.15 | 0.79 | -0.05 | -0.22 | -0.03 | 2.22 | 2.08 | 3.06 | -0.10 | 0.02 | -0.16 | 1.335 | 0.917 | 89.27 | 15.1 |
| 9.7 | 0.84 | 1.25 | 0.69 | 0.03 | -0.08 | 0.15 | 2.19 | 2.01 | 2.70 | -0.06 | -0.06 | -0.07 | 1.305 | 0.882 | 86.69 | 14.4 |
| 9.8 | 1.02 | 1.43 | 1.10 | 0.02 | -0.05 | 0.13 | 2.13 | 2.12 | 2.63 | 0.04 | 0.00 | 0.05 | 1.373 | 0.836 | 83.06 | 13.3 |
| 9.9 | 1.01 | 1.33 | 1.01 | -0.01 | -0.05 | 0.08 | 2.43 | 2.46 | 2.96 | 0.06 | -0.03 | 0.10 | 1.407 | 0.930 | 93.33 | 15.5 |
| 10.0 | 0.71 | 0.97 | 0.79 | -0.05 | 0.05 | 0.03 | 2.48 | 2.43 | 2.79 | 0.07 | -0.02 | 0.08 | 1.327 | 0.968 | 98.09 | 16.4 |
| 10.1 | 0.51 | 0.86 | 0.88 | -0.05 | 0.01 | 0.04 | 2.32 | 2.25 | 2.69 | 0.07 | 0.14 | 0.08 | 1.280 | 0.944 | 96.60 | 16.0 |
| 10.2 | 0.54 | 0.79 | 0.91 | -0.08 | -0.17 | -0.01 | 2.13 | 2.10 | 2.78 | 0.06 | 0.09 | 0.08 | 1.265 | 0.923 | 95.39 | 15.4 |
| 10.3 | 0.54 | 0.84 | 0.73 | -0.04 | -0.16 | 0.00 | 2.18 | 1.91 | 2.86 | 0.06 | -0.09 | -0.01 | 1.250 | 0.927 | 96.81 | 15.6 |
| 10.4 | 0.39 | 0.96 | 0.57 | -0.06 | -0.02 | 0.10 | 2.11 | 1.85 | 2.68 | 0.15 | -0.12 | 0.00 | 1.213 | 0.912 | 96.10 | 15.3 |
| 10.5 | 0.25 | 1.06 | 0.66 | -0.16 | 0.00 | 0.14 | 1.97 | 1.84 | 2.61 | 0.15 | -0.05 | 0.06 | 1.203 | 0.890 | 94.67 | 15.1 |
| 10.6 | 0.26 | 1.15 | 0.55 | -0.20 | -0.02 | 0.13 | 1.68 | 2.00 | 2.75 | 0.10 | -0.08 | 0.17 | 1.202 | 0.891 | 95.72 | 15.3 |
| 10.7 | 0.39 | 0.95 | 0.21 | -0.24 | 0.03 | 0.01 | 1.55 | 2.07 | 2.61 | 0.03 | -0.09 | 0.21 | 1.153 | 0.901 | 97.70 | 15.5 |
| 10.8 | 0.50 | 0.93 | 0.19 | -0.17 | 0.09 | -0.03 | 1.49 | 1.95 | 2.22 | -0.04 | -0.07 | 0.13 | 1.119 | 0.843 | 92.30 | 14.2 |
| 10.9 | 0.56 | 0.96 | 0.36 | -0.13 | 0.09 | -0.03 | 1.45 | 1.99 | 2.17 | 0.00 | 0.01 | 0.14 | 1.139 | 0.820 | 90.63 | 13.3 |
| 11.0 | 0.69 | 0.86 | 0.31 | -0.15 | 0.05 | -0.10 | 1.38 | 2.01 | 2.10 | 0.02 | 0.02 | 0.06 | 1.130 | 0.811 | 90.40 | 13.1 |
| 11.1 | 0.78 | 0.76 | 0.32 | -0.18 | 0.05 | 0.03 | 1.49 | 1.97 | 2.05 | 0.00 | 0.03 | -0.01 | 1.130 | 0.812 | 91.34 | 13.1 |
| 11.2 | 0.73 | 0.72 | 0.25 | -0.18 | 0.01 | 0.08 | 1.51 | 1.80 | 1.92 | -0.04 | 0.05 | 0.09 | 1.096 | 0.797 | 90.46 | 13.0 |
| 11.3 | 0.78 | 0.87 | 0.30 | -0.11 | 0.00 | 0.05 | 1.53 | 1.74 | 1.78 | -0.10 | 0.00 | 0.15 | 1.107 | 0.760 | 87.05 | 12.0 |
| 11.4 | 0.69 | 0.89 | 0.34 | -0.04 | 0.05 | -0.01 | 1.59 | 1.96 | 1.70 | 0.02 | 0.01 | 0.20 | 1.119 | 0.782 | 90.32 | 12.4 |
| 11.5 | 0.61 | 0.57 | 0.37 | -0.18 | 0.03 | -0.13 | 1.48 | 1.99 | 1.63 | 0.09 | 0.08 | 0.19 | 1.070 | 0.794 | 92.52 | 12.9 |
| 11.6 | 0.68 | 0.48 | 0.39 | -0.23 | -0.04 | -0.18 | 1.35 | 1.70 | 1.51 | -0.05 | 0.06 | 0.05 | 1.029 | 0.737 | 86.70 | 12.0 |
| 11.7 | 0.80 | 0.55 | 0.53 | -0.16 | -0.06 | -0.08 | 1.41 | 1.64 | 1.44 | -0.07 | 0.02 | -0.02 | 1.060 | 0.706 | 83.69 | 10.7 |
| 11.8 | 0.72 | 0.45 | 0.55 | -0.17 | -0.07 | -0.04 | 1.50 | 1.51 | 1.45 | -0.06 | -0.04 | 0.03 | 1.041 | 0.714 | 85.37 | 11.2 |
| 12.0 | 0.63 | 0.77 | 0.74 | -0.12 | 0.01 | -0.04 | 1.29 | 1.27 | 1.38 | -0.12 | 0.00 | 0.01 | 1.051 | 0.626 | 76.18 | 8.7 |
| 12.5 | 0.76 | 0.84 | 0.92 | -0.04 | -0.01 | 0.01 | 1.11 | 1.15 | 1.17 | 0.00 | -0.03 | 0.09 | 1.063 | 0.538 | 68.20 | 6.5 |
| 13.0 | 0.90 | 0.99 | 0.96 | -0.03 | 0.00 | -0.07 | 1.10 | 1.20 | 1.10 | -0.10 | -0.08 | 0.05 | 1.102 | 0.515 | 67.84 | 5.9 |
| 13.5 | 1.10 | 1.12 | 1.01 | 0.04 | 0.07 | -0.10 | 1.06 | 1.15 | 1.42 | -0.04 | -0.05 | 0.03 | 1.160 | 0.521 | 71.23 | 6.1 |
| 14.0 | 1.21 | 1.23 | 1.20 | -0.11 | 0.09 | -0.05 | 1.17 | 1.10 | 1.28 | 0.02 | 0.00 | 0.00 | 1.206 | 0.491 | 69.65 | 5.6 |
| 14.5 | 1.20 | 1.15 | 1.02 | -0.15 | 0.06 | -0.05 | 1.17 | 1.32 | 1.50 | -0.03 | 0.04 | -0.03 | 1.196 | 0.556 | 81.64 | 6.8 |
| 15.0 | 1.15 | 1.27 | 1.08 | -0.12 | 0.00 | 0.02 | 1.39 | 1.36 | 1.34 | -0.16 | -0.01 | 0.11 | 1.217 | 0.560 | 85.21 | 6.9 |
| 15.5 | 0.98 | 1.11 | 0.95 | 0.07 | 0.02 | -0.08 | 1.56 | 1.59 | 1.41 | -0.21 | 0.05 | -0.02 | 1.191 | 0.638 | 100.19 | 8.5 |
| 16.0 | 0.85 | 0.96 | 0.85 | 0.09 | -0.03 | -0.06 | 1.36 | 1.57 | 1.52 | -0.08 | 0.09 | -0.10 | 1.143 | 0.647 | 105.00 | 8.8 |
| 16.5 | 0.82 | 0.81 | 0.84 | 0.06 | 0.02 | -0.01 | 1.38 | 1.48 | 1.32 | -0.01 | 0.06 | -0.07 | 1.105 | 0.631 | 105.53 | 8.5 |
| 17.0 | 0.84 | 0.78 | 0.78 | -0.04 | 0.02 | -0.02 | 1.16 | 1.34 | 1.33 | 0.00 | -0.01 | -0.08 | 1.074 | 0.595 | 102.57 | 7.7 |
| 17.5 | 0.77 | 0.78 | 0.61 | 0.00 | 0.04 | -0.01 | 1.23 | 1.28 | 1.22 | 0.00 | 0.07 | -0.05 | 1.038 | 0.599 | 106.24 | 8.0 |
| 18.0 | 0.76 | 0.72 | 0.79 | 0.01 | -0.02 | 0.00 | 1.14 | 1.27 | 1.23 | -0.03 | 0.08 | -0.01 | 1.046 | 0.582 | 106.14 | 7.5 |
| 18.5 | 0.81 | 0.69 | 0.66 | 0.01 | -0.03 | -0.05 | 1.16 | 1.35 | 1.24 | 0.00 | 0.06 | -0.05 | 1.040 | 0.601 | 112.72 | 8.1 |
| 19.0 | 0.77 | 0.53 | 0.81 | 0.00 | 0.00 | 0.01 | 1.21 | 1.16 | 1.22 | -0.03 | 0.01 | -0.01 | 1.023 | 0.585 | 112.57 | 7.8 |
| 19.5 | 0.57 | 0.54 | 0.44 | 0.00 | 0.01 | 0.02 | 1.20 | 1.24 | 1.23 | -0.04 | 0.02 | -0.02 | 0.961 | 0.636 | 125.77 | 9.6 |
| 20.0 | 0.57 | 0.47 | 0.41 | 0.05 | -0.01 | 0.03 | 1.07 | 1.03 | 1.02 | -0.02 | 0.02 | -0.01 | 0.904 | 0.576 | 116.68 | 8.7 |
| 20.5 | 0.61 | 0.59 | 0.55 | -0.02 | -0.01 | 0.06 | 1.03 | 1.06 | 0.93 | 0.00 | 0.02 | -0.02 | 0.935 | 0.538 | 111.80 | 7.3 |
| 21.0 | 0.58 | 0.44 | 0.54 | 0.01 | 0.00 | -0.01 | 1.00 | 0.98 | 0.88 | -0.01 | 0.02 | 0.00 | 0.897 | 0.531 | 113.00 | 7.6 |
| 21.5 | 0.53 | 0.48 | 0.58 | -0.01 | -0.05 | 0.00 | 0.92 | 0.89 | 0.86 | 0.03 | 0.01 | 0.01 | 0.886 | 0.503 | 109.56 | 7.0 |
| 22.0 | 0.56 | 0.54 | 0.61 | -0.01 | -0.01 | 0.01 | 0.92 | 0.87 | 0.90 | -0.01 | -0.05 | -0.03 | 0.903 | 0.495 | 110.43 | 6.6 |
| 22.5 | 0.57 | 0.52 | 0.62 | 0.02 | 0.00 | 0.00 | 0.83 | 0.83 | 0.83 | -0.01 | -0.03 | -0.02 | 0.887 | 0.467 | 106.54 | 6.1 |
| 23.0 | 0.53 | 0.49 | 0.61 | 0.02 | 0.00 | -0.01 | 0.80 | 0.83 | 0.88 | 0.00 | -0.01 | -0.02 | 0.877 | 0.477 | 111.25 | 6.5 |
| 23.5 | 0.56 | 0.52 | 0.55 | 0.00 | 0.01 | 0.00 | 0.81 | 0.78 | 0.84 | -0.01 | 0.03 | 0.00 | 0.871 | 0.464 | 110.63 | 6.3 |
| 24.0 | 0.56 | 0.51 | 0.56 | -0.01 | -0.01 | 0.00 | 0.78 | 0.74 | 0.78 | 0.01 | 0.00 | -0.03 | 0.863 | 0.445 | 108.24 | 5.9 |
| 24.5 | 0.56 | 0.49 | 0.56 | -0.01 | 0.00 | 0.00 | 0.76 | 0.71 | 0.79 | -0.02 | -0.01 | -0.03 | 0.855 | 0.440 | 109.18 | 5.9 |
| 25.0 | 0.55 | 0.55 | 0.53 | 0.01 | -0.01 | 0.02 | 0.75 | 0.74 | 0.82 | 0.01 | 0.01 | -0.03 | 0.863 | 0.445 | 112.75 | 5.9 |

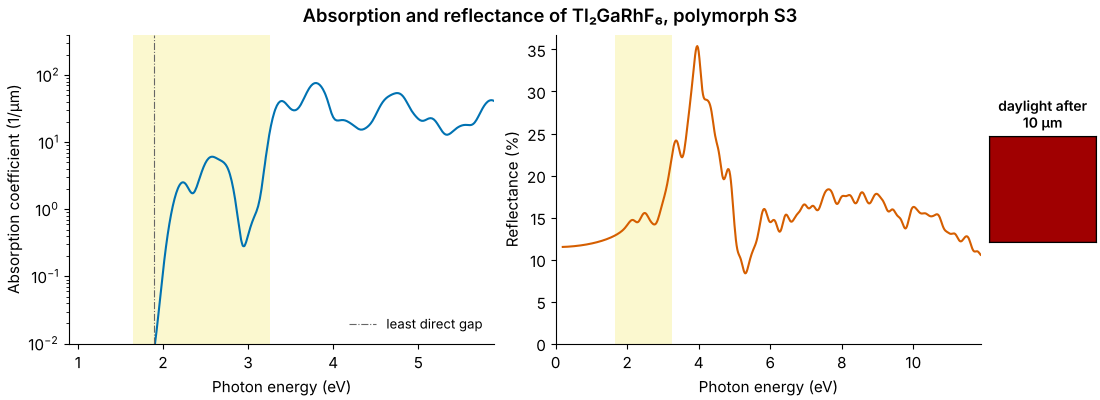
The absorption coefficient of the mean permittivity (left), and the reflectance face on as a mean over polarisations, smoothed by 0.05 eV (middle), moved up by 1.25 eV to HSE06's gap. Yellow marks the visible range. The square is the colour of daylight after 10 µm of the crystal, with no loss to reflection.

Daylight that has passed 10 µm of the crystal has the CIELAB coordinates L* 28, a* 71, b* 43, which is dark red. With no shift it has L* 0, a* 1, b* 0, which is black. Daylight and the eye are the CIE's standards, D65 and the observer of 1931.

These are the most prominent peaks of the mean ε₂ between bands below 12 eV, after smoothing by 0.1 eV. The shares are those of the transitions within 0.25 eV of each, by the shells on which they start and end.

| Energy (eV) | ε₂ | Largest shares |
| --- | --- | --- |
| 2.60 | 0.89 | Rh d → Rh d 70% and Rh d → F p 9% |
| 3.72 | 6.82 | Rh d → Rh d 54% |
| 4.66 | 3.61 | Rh d → Rh d 52%, F p → Rh d 11% and Rh d → F p 9% |
| 8.54 | 3.27 | F p → Tl p 24%, F p → Rh d 18% and Tl s → Tl p 10% |

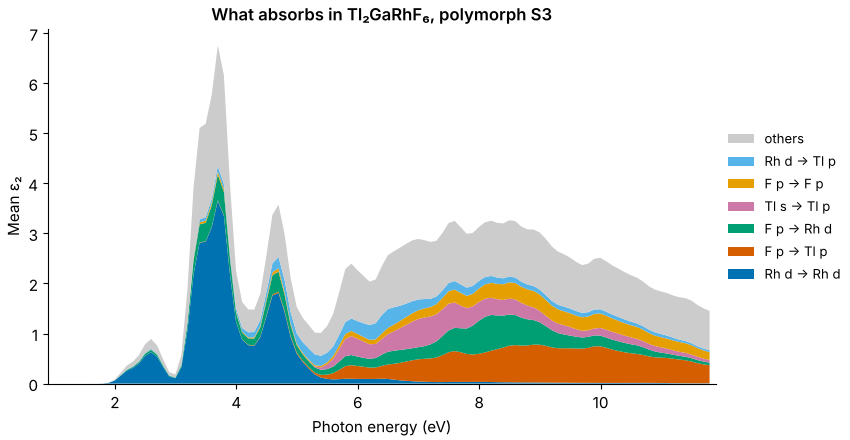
The mean ε₂, moved up by 1.25 eV to HSE06's gap, smoothed by 0.1 eV and split by the shells on which its transitions start and end. The shares are those at the coarser mesh's points, by the states' weights in the atoms' spheres.

#### Energy loss and films

A fast electron loses energy in proportion to −Im(1/ε), which peaks at a plasmon, where ε₁ passes through zero. A peak at which ε₁ stays far from zero comes from transitions between bands, and the main plasmon can lie above the range shown. Local fields, which are left out, move such peaks, and transitions above 30 eV count here only by their static part. The curve is highest near the end of its range, and isn't reliable there, since local fields can damp such a rise strongly and the calculated bands are running out.

A free-standing film of thickness d passes the share |(1 − r²) e^(iδ) / (1 − r² e^(2iδ))|² of the light, with r = (√ε − 1)/(√ε + 1) and δ = 2π √ε d/λ. The table gives it in %, for the mean permittivity.

| Wavelength (nm) | 50 nm | 200 nm | 1000 nm |
| --- | --- | --- | --- |
| 193 | 9.6 | 0.0 | 0.0 |
| 248 | 31.5 | 1.1 | 0.0 |
| 355 | 13.9 | 0.1 | 0.0 |
| 405 | 48.9 | 41.7 | 35.3 |
| 486 | 42.1 | 23.7 | 0.2 |
| 589 | 54.5 | 47.2 | 27.4 |
| 656 | 63.7 | 63.4 | 65.8 |
| 1064 | 82.4 | 79.7 | 95.9 |
| 1550 | 90.8 | 62.0 | 67.6 |
| 2500 | 96.2 | 69.2 | 66.6 |

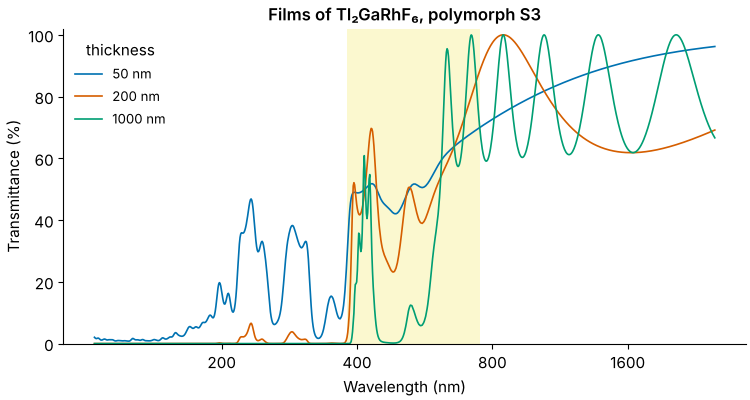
The transmittance of free-standing films of fine grains, with their interference fringes, moved up by 1.25 eV to HSE06's gap. Yellow marks the visible range.

#### Refractive index

Under the gap the principal indices are the roots of the tensor's eigenvalues, and the birefringence is the greatest less the least. The lattice's part, which lowers the index in the infrared, is left out.

| Wavelength (nm) | Least | Middle | Greatest | Mean | Birefringence |
| --- | --- | --- | --- | --- | --- |
| 1064 | 1.774 | 2.004 | 2.422 | 2.067 | 0.648 |
| 1550 | 1.768 | 1.986 | 2.378 | 2.044 | 0.611 |
| 2500 | 1.764 | 1.977 | 2.356 | 2.033 | 0.592 |
| 5000 | 1.763 | 1.973 | 2.347 | 2.027 | 0.584 |

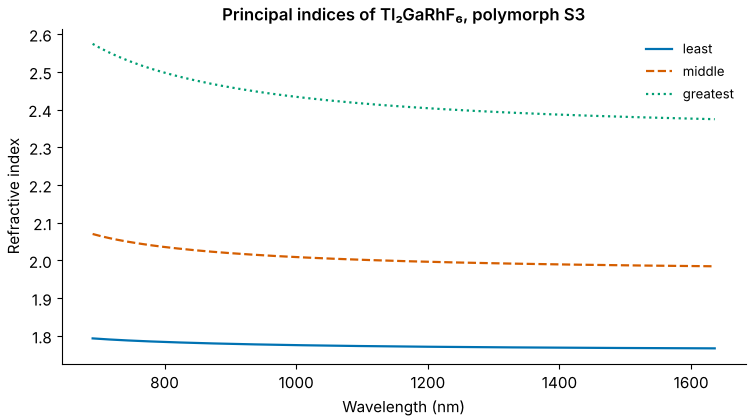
The three principal refractive indices where the crystal doesn't absorb by direct transitions, moved up by 1.25 eV to HSE06's gap. The lattice's part is left out.

Up to 1.42 eV the mean permittivity fits Sellmeier's form n² = 2.8242 + 1.3374 λ²/(λ² − 0.13510), with λ in µm, and misses by 1.1e-04 as a root mean square. From it come the group index, n − λ dn/dλ, and the dispersion of the group velocity, λ³/(2πc²) d²n/dλ². The lattice's part, which turns the dispersion negative in the infrared, is left out.

| Wavelength (nm) | Index | Group index | Dispersion (fs²/mm) |
| --- | --- | --- | --- |
| 1064 | 2.084 | 2.183 | 650 |
| 1550 | 2.059 | 2.100 | 362 |
| 2500 | 2.047 | 2.062 | 201 |

#### As a solar absorber

A film of thickness d with a mirror behind it absorbs the share 1 − exp(−2αd) of each energy in the standard spectrum AM1.5G (ASTM G173, 1000 W/m²), which gives its short-circuit current J. Its dark current is taken as the emission of a perfect absorber with its gap of 1.8848 eV, without spin–orbit coupling, at 300 K: J₀ = 2πq (kT)³ (x² + 2x + 2) exp(−x)/(h³c²) = 3.25e-26 mA/cm², with q the electron's charge and x the gap over kT. So a weak edge lowers the current, and isn't allowed to raise the open-circuit voltage, V = kT ln(J/J₀ + 1)/q. The efficiency is the greatest power on the diode's curve, J × V × the fill factor, over the sunlight's. All the sunlight above the gap would give 17.3 mA/cm² and 25.3%, which is Shockley and Queisser's limit. Defects, reflection and transport are left out.

| Thickness (nm) | J (mA/cm²) | Share of the light above the gap (%) | V (V) | Fill factor | Efficiency (%) |
| --- | --- | --- | --- | --- | --- |
| 50 | 3.79 | 22 | 1.552 | 0.916 | 5.4 |
| 100 | 5.83 | 34 | 1.563 | 0.917 | 8.4 |
| 200 | 8.37 | 48 | 1.572 | 0.917 | 12.1 |
| 500 | 11.48 | 66 | 1.580 | 0.917 | 16.6 |
| 1000 | 13.08 | 75 | 1.584 | 0.918 | 19.0 |
| 2000 | 14.14 | 82 | 1.586 | 0.918 | 20.6 |
| 5000 | 15.14 | 87 | 1.587 | 0.918 | 22.0 |

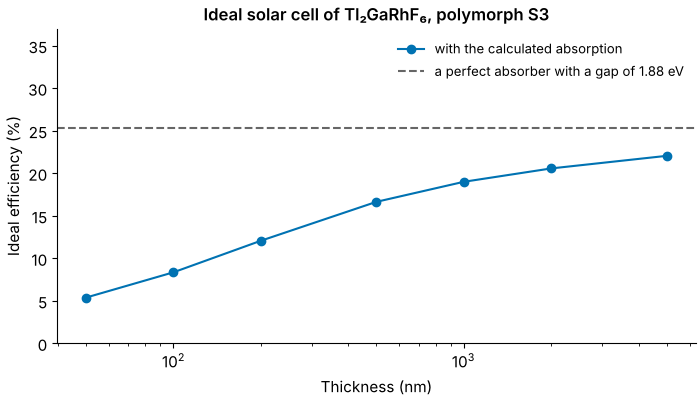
An ideal solar cell's efficiency against the film's thickness, with two passes of the light and a perfect absorber's dark current.

#### Error bars

Each value was found again from the coarser mesh's spectrum, and with the gap raised by its own error bar. Its error bar is the root of the sum of the two changes' squares. That covers the sampling of the Brillouin zone alone. The last column has each value with r²SCAN+rVV10's own gap, and so shows how much it hangs on the functional. Neither covers excitons, local fields or the lattice's motion.

|  | Finer mesh | Coarser mesh | Gap raised by its error bar | ± | With no shift |
| --- | --- | --- | --- | --- | --- |
| Mean electronic permittivity after the shift | 4.161 | 4.246 | 4.151 | 0.085 | 5.102 |
| Least principal permittivity | 3.105 | 3.110 | 3.101 | 0.007 | 3.440 |
| Greatest principal permittivity | 5.492 | 5.589 | 5.474 | 0.098 | 7.248 |
| Mean index at 1064 nm | 2.0666 | 2.0893 | 2.0636 | 0.0229 | – |
| Birefringence at 1064 nm without local fields | 0.6480 | 0.6716 | 0.6442 | 0.0239 | – |
| Energy at which absorption first reaches 1 per µm (eV) | 2.107 | 2.090 | 2.126 | 0.025 | 0.959 |
| Absorption 0.5 eV above the least direct gap (1/µm) | 2.14 | 2.41 | 2.16 | 0.27 | 0.98 |
| Absorption 1 eV above the least direct gap (1/µm) | 0.54 | 0.14 | 0.55 | 0.40 | 0.29 |
| Ideal solar efficiency of a 500 nm film (%) | 16.64 | 14.76 | 16.38 | 1.90 | 13.28 |
| Ideal solar efficiency of a 2 µm film (%) | 20.57 | 20.17 | 20.22 | 0.53 | 17.31 |
| Solar limit of a perfect absorber with the same gap (%) | 25.32 | 25.32 | 24.92 | 0.40 | 20.68 |
| Reflectance at 589 nm (%) | 14.72 | 15.14 | 14.61 | 0.43 | 25.08 |

The error bar of HSE06's gaps is the 0.0194 eV between its two meshes, and covers the mesh alone.

#### Limits

The shift rests on HSE06. Another hybrid can give another gap, which the error bars don't cover.

Local fields differ between the axes, so they can change the birefringence by far more than its error bar here. A self-consistent response to a field includes them, and this spectrum doesn't.

Gaussians at a few k-points give the absorption just above the edge as separate bumps, and what they spill under the least direct gap is cut from ε₂ but kept in ε₁. So the onset and any thin film's efficiency are rough.

Transitions within an open shell (d–d or f–f), which are weak but can set a crystal's colour, aren't described by independent electrons. Nor are the multiplets and the pull of a hole left in such a shell, so an edge that starts on one is rough.

```

mean index at 1064 nm: 2.114, not 2.067 (2% more)
local fields are still left out, and the other values, tables and pictures keep the first bands
wall time: 1140 s on 16 CPU cores (AMD EPYC)
```

Further known sources of error: the limited number of empty bands.

## Carrier masses of Tl2GaRhF6 (S3)

The bands are VASP's, in r²SCAN, with a Hubbard U where the polymorph has one.

The values are those of state S3, which stands for the polymorph.

### The bands

The cell, in Å, is the one relaxed in r²SCAN+rVV10, with 40 atoms. Tensors below are in its Cartesian frame, directions in square brackets are the nearest short multiples of its vectors, within 8°, and k-points are fractions of its reciprocal vectors.

```
    5.5358     0.0122     0.0089
    0.2866     8.6006     0.0019
    1.7633     0.9070    13.0548
```

The density was found in r²SCAN without spin–orbit coupling, in VASP, with plane waves to 500 eV on a 5×3×2 mesh. rVV10, which serves the forces, is left out. No Hubbard term is added. The moments vanished when this cell was relaxed, so its bands were calculated without them.

VASP printed these iterations, with the energy, its change and the residuals:

```
       N       E                     dE             d eps       ncg     rms          rms(c)
DAV:   1    -0.722386101897E+03   -0.72239E+03   -0.90885E+00 10744   0.209E+01    0.642E+00
DAV:   2    -0.722662902433E+03   -0.27680E+00   -0.61499E+00 11552   0.165E+01    0.893E+00
DAV:   3    -0.721819825352E+03    0.84308E+00   -0.18860E+00 12112   0.805E+00    0.295E+00
DAV:   4    -0.721851147850E+03   -0.31322E-01   -0.26539E-01 13816   0.234E+00    0.234E+00
DAV:   5    -0.721854030401E+03   -0.28826E-02   -0.51195E-02 14136   0.108E+00    0.216E+00
DAV:   6    -0.721855525865E+03   -0.14955E-02   -0.27828E-02 13384   0.108E+00    0.187E+00
DAV:   7    -0.721851584169E+03    0.39417E-02   -0.37260E-02 12888   0.141E+00    0.646E-01
DAV:   8    -0.721846911982E+03    0.46722E-02   -0.16177E-02 13384   0.770E-01    0.248E-01
DAV:   9    -0.721847553711E+03   -0.64173E-03   -0.45211E-03 12168   0.253E-01    0.241E-01
DAV:  10    -0.721847333804E+03    0.21991E-03   -0.93110E-04  9792   0.135E-01    0.162E-01
DAV:  11    -0.721847137760E+03    0.19604E-03   -0.26681E-04  6856   0.977E-02    0.981E-02
DAV:  12    -0.721846946556E+03    0.19120E-03   -0.12647E-04  6248   0.604E-02    0.269E-02
DAV:  13    -0.721846950650E+03   -0.40936E-05   -0.58552E-05  5760   0.593E-02
   1 F= -.72184695E+03 E0= -.72184695E+03  d E =-.477194E-51
```

Transport needs the bands' slopes within a few kT of each edge, which a uniform mesh smooths over where a valley is narrow. So the levels were found on an 8×6×4 mesh. No band bends sharply enough near an edge to need a finer spacing there. The mesh has 100 distinct k-points. 9 valence and 4 conduction levels come within 1.2 eV of the edges, and BoltzTraP2 fitted each by a Fourier series that reaches 96 Å in real space. The density, the levels and the fit took 6043 s on 16 CPUs (AMD EPYC).

These are the levels in eV that VASP returned at those k-points, beginning with the nearest to either edge. V1 is the highest valence level and C1 the lowest conduction level.

| k | V3 | V2 | V1 | C1 | C2 | C3 |
| --- | --- | --- | --- | --- | --- | --- |
| (0.5, 0, 0) | 2.4879 | 2.5823 | 2.8133 | 3.4730 | 3.6862 | 4.3453 |
| (0, 0.5, 0) | 2.5043 | 2.7347 | 2.8240 | 3.8649 | 4.1172 | 4.3003 |
| (0.125, 0.5, 0) | 2.5008 | 2.7197 | 2.8237 | 3.8163 | 4.0444 | 4.3141 |
| (0.125, 0.333, 0) | 2.5073 | 2.7155 | 2.8235 | 3.8066 | 4.0287 | 4.3395 |
| (0, 0.5, 0.25) | 2.5044 | 2.7346 | 2.8232 | 3.8963 | 4.0774 | 4.3115 |
| (0, 0.333, 0) | 2.5057 | 2.7314 | 2.8231 | 3.8435 | 4.1120 | 4.3189 |
| (0.25, 0.5, 0) | 2.4860 | 2.6796 | 2.8230 | 3.6797 | 3.9353 | 4.3437 |
| (0.125, 0.5, −0.25) | 2.5008 | 2.7197 | 2.8228 | 3.8395 | 4.0155 | 4.3256 |
| (0.25, 0.333, 0) | 2.4938 | 2.6751 | 2.8228 | 3.6839 | 3.8787 | 4.3655 |
| (0.125, 0.5, 0.25) | 2.5008 | 2.7197 | 2.8227 | 3.8379 | 4.0224 | 4.3237 |
| (0.125, 0.333, 0.25) | 2.5074 | 2.7156 | 2.8225 | 3.8273 | 4.0062 | 4.3513 |
| (0.125, 0.333, −0.25) | 2.5073 | 2.7155 | 2.8225 | 3.8381 | 3.9903 | 4.3508 |
| (0.375, 0.5, 0) | 2.4738 | 2.6307 | 2.8224 | 3.5681 | 3.8852 | 4.3703 |
| (0, 0.333, 0.25) | 2.5059 | 2.7315 | 2.8223 | 3.8737 | 4.0721 | 4.3310 |
| (0, 0.5, 0.5) | 2.5045 | 2.7346 | 2.8222 | 3.9587 | 4.0067 | 4.3234 |
| (0.5, 0.5, 0) | 2.4706 | 2.6072 | 2.8222 | 3.5387 | 3.8767 | 4.3806 |
| (0, 0.333, −0.25) | 2.5059 | 2.7314 | 2.8221 | 3.8803 | 4.0641 | 4.3295 |
| (0.25, 0.5, −0.25) | 2.4859 | 2.6796 | 2.8221 | 3.6862 | 3.9303 | 4.3546 |
| (0.125, −0.333, 0) | 2.4985 | 2.7166 | 2.8218 | 3.7951 | 4.0456 | 4.3145 |
| (0.25, 0.333, −0.25) | 2.4939 | 2.6751 | 2.8218 | 3.6914 | 3.8724 | 4.3767 |
| (0.125, 0.5, 0.5) | 2.5008 | 2.7197 | 2.8217 | 3.8706 | 3.9840 | 4.3360 |
| (0.25, 0.333, 0.25) | 2.4941 | 2.6751 | 2.8217 | 3.6869 | 3.8811 | 4.3777 |
| (0.25, 0.5, 0.25) | 2.4862 | 2.6796 | 2.8217 | 3.6854 | 3.9350 | 4.3529 |
| (0.125, 0.333, 0.5) | 2.5074 | 2.7155 | 2.8216 | 3.8749 | 3.9517 | 4.3636 |
| (0, 0.167, 0) | 2.5086 | 2.7251 | 2.8215 | 3.8036 | 4.1086 | 4.3460 |
| (0.375, 0.333, 0) | 2.4776 | 2.6258 | 2.8215 | 3.5577 | 3.8107 | 4.3769 |
| (0.125, 0.167, 0) | 2.5118 | 2.7086 | 2.8214 | 3.7738 | 4.0167 | 4.3598 |
| (0, 0.333, 0.5) | 2.5060 | 2.7315 | 2.8213 | 3.9479 | 3.9870 | 4.3424 |
| (0.375, 0.5, −0.25) | 2.4741 | 2.6307 | 2.8213 | 3.5701 | 3.8864 | 4.3819 |
| (0.5, 0, 0.25) | 2.4893 | 2.5822 | 2.8119 | 3.4758 | 3.6862 | 4.3598 |
| (0.375, 0.5, 0.25) | 2.4744 | 2.6307 | 2.8210 | 3.5699 | 3.8857 | 4.3808 |
| (0.125, −0.333, −0.25) | 2.4986 | 2.7167 | 2.8209 | 3.8192 | 4.0151 | 4.3261 |
| (0.5, 0.5, 0.25) | 2.4712 | 2.6071 | 2.8209 | 3.5394 | 3.8766 | 4.3927 |
| (0, 0, 0) | 2.5100 | 2.7220 | 2.8207 | 3.7851 | 4.1092 | 4.3550 |
| (0.25, 0.5, 0.5) | 2.4861 | 2.6796 | 2.8207 | 3.6921 | 3.9298 | 4.3645 |
| (0.125, −0.333, 0.25) | 2.4988 | 2.7167 | 2.8206 | 3.8186 | 4.0197 | 4.3234 |
| (0.25, 0.333, 0.5) | 2.4942 | 2.6751 | 2.8206 | 3.6945 | 3.8750 | 4.3898 |
| (0, 0.167, 0.25) | 2.5088 | 2.7251 | 2.8205 | 3.8375 | 4.0569 | 4.3595 |
| (0.125, 0.167, 0.25) | 2.5120 | 2.7087 | 2.8205 | 3.7959 | 3.9892 | 4.3738 |
| (0.125, 0.167, −0.25) | 2.5119 | 2.7083 | 2.8203 | 3.8109 | 3.9684 | 4.3712 |
| (0, 0.167, −0.25) | 2.5088 | 2.7248 | 2.8202 | 3.8417 | 4.0501 | 4.3572 |
| (0.25, −0.333, 0) | 2.4862 | 2.6746 | 2.8202 | 3.6652 | 3.9468 | 4.3250 |
| (0.375, 0.333, 0.25) | 2.4783 | 2.6258 | 2.8202 | 3.5602 | 3.8133 | 4.3903 |
| (0.375, 0.333, −0.25) | 2.4783 | 2.6257 | 2.8202 | 3.5579 | 3.8142 | 4.3888 |
| (0.5, 0.333, 0) | 2.4734 | 2.6006 | 2.8200 | 3.5245 | 3.8225 | 4.3702 |
| (0.25, 0.167, 0) | 2.5035 | 2.6661 | 2.8199 | 3.6680 | 3.8340 | 4.3667 |
| (0.375, 0.5, 0.5) | 2.4747 | 2.6307 | 2.8199 | 3.5719 | 3.8869 | 4.3932 |
| (0.125, −0.333, 0.5) | 2.4988 | 2.7168 | 2.8198 | 3.8527 | 3.9793 | 4.3357 |
| (0.125, −0.167, 0) | 2.5023 | 2.7094 | 2.8198 | 3.7677 | 4.0341 | 4.3327 |
| (0.125, 0, 0) | 2.5090 | 2.7056 | 2.8196 | 3.7564 | 4.0199 | 4.3527 |
| (0.5, 0.5, 0.5) | 2.4719 | 2.6071 | 2.8196 | 3.5402 | 3.8766 | 4.4060 |
| (0, 0, 0.25) | 2.5102 | 2.7217 | 2.8195 | 3.8214 | 4.0467 | 4.3684 |
| (0.125, 0.167, 0.5) | 2.5122 | 2.7084 | 2.8194 | 3.8568 | 3.9174 | 4.3861 |
| (0.375, −0.333, 0) | 2.4764 | 2.6236 | 2.8194 | 3.5596 | 3.8748 | 4.3488 |
| (0, 0.167, 0.5) | 2.5090 | 2.7249 | 2.8193 | 3.9229 | 3.9520 | 4.3717 |
| (0.25, −0.333, −0.25) | 2.4861 | 2.6747 | 2.8192 | 3.6739 | 3.9394 | 4.3357 |
| (0.125, −0.167, −0.25) | 2.5025 | 2.7096 | 2.8188 | 3.7985 | 3.9920 | 4.3447 |
| (0.25, 0.167, 0.25) | 2.5042 | 2.6662 | 2.8188 | 3.6688 | 3.8381 | 4.3806 |
| (0.375, 0.333, 0.5) | 2.4789 | 2.6257 | 2.8188 | 3.5604 | 3.8168 | 4.4034 |
| (0.25, 0.167, −0.25) | 2.5036 | 2.6659 | 2.8187 | 3.6795 | 3.8245 | 4.3784 |
| (0.25, −0.333, 0.25) | 2.4867 | 2.6747 | 2.8187 | 3.6709 | 3.9455 | 4.3329 |
| (0.5, 0.333, 0.25) | 2.4739 | 2.6006 | 2.8187 | 3.5263 | 3.8237 | 4.3838 |
| (0.125, 0, 0.25) | 2.5095 | 2.7054 | 2.8185 | 3.7793 | 3.9880 | 4.3660 |
| (0.125, −0.167, 0.25) | 2.5028 | 2.7093 | 2.8185 | 3.7909 | 4.0036 | 4.3431 |
| (0.5, 0.333, −0.25) | 2.4744 | 2.6006 | 2.8185 | 3.5249 | 3.8250 | 4.3819 |
| (0.125, 0, −0.25) | 2.5092 | 2.7054 | 2.8184 | 3.7923 | 3.9690 | 4.3644 |
| (0.5, 0, 0.5) | 2.4909 | 2.5821 | 2.8106 | 3.4787 | 3.6861 | 4.3764 |
| (0, 0, 0.5) | 2.5105 | 2.7214 | 2.8182 | 3.9078 | 3.9365 | 4.3826 |
| (0.375, −0.333, −0.25) | 2.4765 | 2.6236 | 2.8182 | 3.5624 | 3.8752 | 4.3606 |
| (0.375, −0.333, 0.25) | 2.4774 | 2.6236 | 2.8178 | 3.5602 | 3.8769 | 4.3577 |
| (0.25, 0.167, 0.5) | 2.5043 | 2.6659 | 2.8177 | 3.6801 | 3.8289 | 4.3933 |
| (0.25, −0.333, 0.5) | 2.4867 | 2.6748 | 2.8177 | 3.6798 | 3.9380 | 4.3441 |
| (0.125, −0.167, 0.5) | 2.5030 | 2.7094 | 2.8175 | 3.8362 | 3.9471 | 4.3558 |
| (0.375, 0.167, 0) | 2.4878 | 2.6143 | 2.8174 | 3.5336 | 3.7343 | 4.3628 |
| (0.25, −0.167, 0) | 2.4931 | 2.6653 | 2.8173 | 3.6526 | 3.9017 | 4.3265 |
| (0.125, 0, 0.5) | 2.5096 | 2.7051 | 2.8172 | 3.8360 | 3.9167 | 4.3785 |
| (0.5, 0.333, 0.5) | 2.4750 | 2.6005 | 2.8172 | 3.5266 | 3.8260 | 4.3965 |
| (0.25, 0, 0) | 2.5024 | 2.6613 | 2.8171 | 3.6515 | 3.8455 | 4.3461 |
| (0.375, −0.333, 0.5) | 2.4776 | 2.6236 | 2.8167 | 3.5630 | 3.8773 | 4.3703 |
| (0.375, 0.167, −0.25) | 2.4887 | 2.6141 | 2.8162 | 3.5327 | 3.7389 | 4.3763 |
| (0.25, −0.167, −0.25) | 2.4931 | 2.6654 | 2.8161 | 3.6634 | 3.8920 | 4.3378 |
| (0.375, 0.167, 0.25) | 2.4890 | 2.6143 | 2.8161 | 3.5359 | 3.7370 | 4.3772 |
| (0.25, 0, 0.25) | 2.5035 | 2.6611 | 2.8160 | 3.6531 | 3.8493 | 4.3582 |
| (0.25, 0, −0.25) | 2.5026 | 2.6611 | 2.8159 | 3.6639 | 3.8351 | 4.3580 |
| (0.25, −0.167, 0.25) | 2.4940 | 2.6652 | 2.8159 | 3.6562 | 3.9032 | 4.3357 |
| (0.5, 0.167, 0) | 2.4815 | 2.5882 | 2.8155 | 3.4916 | 3.7286 | 4.3529 |
| (0.375, −0.167, 0) | 2.4841 | 2.6120 | 2.8154 | 3.5372 | 3.7926 | 4.3369 |
| (0.375, 0.167, 0.5) | 2.4899 | 2.6141 | 2.8149 | 3.5350 | 3.7415 | 4.3922 |
| (0.25, 0, 0.5) | 2.5036 | 2.6609 | 2.8147 | 3.6655 | 3.8390 | 4.3711 |
| (0.25, −0.167, 0.5) | 2.4942 | 2.6653 | 2.8147 | 3.6672 | 3.8935 | 4.3477 |
| (0.375, 0, 0) | 2.4922 | 2.6076 | 2.8144 | 3.5220 | 3.7259 | 4.3439 |
| (0.5, 0.167, 0.25) | 2.4825 | 2.5881 | 2.8142 | 3.4948 | 3.7300 | 4.3676 |
| (0.375, −0.167, −0.25) | 2.4846 | 2.6120 | 2.8141 | 3.5395 | 3.7954 | 4.3504 |
| (0.5, 0.167, −0.25) | 2.4831 | 2.5881 | 2.8141 | 3.4925 | 3.7302 | 4.3659 |
| (0.375, −0.167, 0.25) | 2.4857 | 2.6119 | 2.8139 | 3.5372 | 3.7968 | 4.3475 |
| (0.375, 0, 0.25) | 2.4938 | 2.6075 | 2.8131 | 3.5229 | 3.7290 | 4.3568 |
| (0.375, 0, −0.25) | 2.4930 | 2.6075 | 2.8131 | 3.5224 | 3.7304 | 4.3581 |
| (0.5, 0.167, 0.5) | 2.4840 | 2.5880 | 2.8127 | 3.4958 | 3.7316 | 4.3823 |
| (0.375, −0.167, 0.5) | 2.4862 | 2.6119 | 2.8126 | 3.5395 | 3.7996 | 4.3620 |
| (0.375, 0, 0.5) | 2.4946 | 2.6073 | 2.8119 | 3.5233 | 3.7334 | 4.3727 |

BoltzTraP2 returned 2.8240 eV for the valence band's top and 3.4731 eV for the conduction band's bottom. Their difference is a gap of 0.649 eV, against 0.640 eV in the run that relaxed the cell, which had rVV10 and other settings. The gap is left as it is, with no hybrid's correction.

A series can swing between its points, so 40 further k-points beside the edges were calculated and kept out of the fit:

| k | V1 calculated | V1 fitted | C1 calculated | C1 fitted |
| --- | --- | --- | --- | --- |
| (0.004, 0.322, −0.011) | 2.8230 | 2.8230 | 3.8411 | 3.8411 |
| (−0.02, 0.325, 0.028) | 2.8229 | 2.8229 | 3.8400 | 3.8394 |
| (−0.012, 0.365, −0.071) | 2.8232 | 2.8232 | 3.8533 | 3.8524 |
| (−0.051, 0.392, 0.057) | 2.8233 | 2.8232 | 3.8475 | 3.8465 |
| (0.004, 0.488, −0.011) | 2.8240 | 2.8240 | 3.8648 | 3.8648 |
| (−0.02, 0.491, 0.028) | 2.8240 | 2.8240 | 3.8640 | 3.8637 |
| (−0.012, −0.468, −0.071) | 2.8239 | 2.8239 | 3.8661 | 3.8653 |
| (−0.051, −0.441, 0.057) | 2.8240 | 2.8239 | 3.8573 | 3.8567 |
| (0.004, 0.488, 0.239) | 2.8232 | 2.8233 | 3.8933 | 3.8928 |
| (−0.02, 0.491, 0.278) | 2.8230 | 2.8230 | 3.9015 | 3.9040 |
| (−0.012, −0.468, 0.179) | 2.8235 | 2.8235 | 3.8809 | 3.8792 |
| (−0.051, −0.441, 0.307) | 2.8228 | 2.8228 | 3.9019 | 3.9067 |
| (0.129, 0.322, −0.011) | 2.8234 | 2.8234 | 3.8027 | 3.8025 |
| (0.105, 0.325, 0.028) | 2.8234 | 2.8234 | 3.8162 | 3.8164 |
| (0.113, 0.365, −0.071) | 2.8237 | 2.8236 | 3.8227 | 3.8222 |
| (0.074, 0.392, 0.057) | 2.8238 | 2.8238 | 3.8430 | 3.8430 |
| (0.129, 0.488, −0.011) | 2.8238 | 2.8238 | 3.8140 | 3.8138 |
| (0.105, 0.491, 0.028) | 2.8239 | 2.8238 | 3.8312 | 3.8315 |
| (0.113, −0.468, −0.071) | 2.8235 | 2.8235 | 3.8254 | 3.8249 |
| (0.074, −0.441, 0.057) | 2.8235 | 2.8235 | 3.8461 | 3.8461 |
| (−0.496, −0.012, −0.011) | 2.8133 | 2.8133 | 3.4731 | 3.4732 |
| (0.48, −0.009, 0.028) | 2.8133 | 2.8133 | 3.4744 | 3.4744 |
| (0.488, 0.032, −0.071) | 2.8133 | 2.8133 | 3.4741 | 3.4742 |
| (0.449, 0.059, 0.057) | 2.8139 | 2.8139 | 3.4830 | 3.4830 |
| (−0.496, −0.012, 0.239) | 2.8120 | 2.8120 | 3.4755 | 3.4756 |
| (0.48, −0.009, 0.278) | 2.8117 | 2.8117 | 3.4778 | 3.4777 |
| (0.488, 0.032, 0.179) | 2.8126 | 2.8126 | 3.4760 | 3.4761 |
| (0.449, 0.059, 0.307) | 2.8121 | 2.8122 | 3.4869 | 3.4865 |
| (−0.496, −0.012, 0.489) | 2.8106 | 2.8106 | 3.4788 | 3.4788 |
| (0.48, −0.009, −0.472) | 2.8106 | 2.8106 | 3.4798 | 3.4797 |
| (0.488, 0.032, 0.429) | 2.8108 | 2.8108 | 3.4796 | 3.4795 |
| (0.449, 0.059, −0.443) | 2.8114 | 2.8114 | 3.4866 | 3.4864 |
| (−0.496, 0.155, −0.011) | 2.8152 | 2.8152 | 3.4895 | 3.4895 |
| (0.48, 0.158, 0.028) | 2.8155 | 2.8155 | 3.4902 | 3.4902 |
| (0.488, 0.199, −0.071) | 2.8164 | 2.8163 | 3.4974 | 3.4972 |
| (0.449, 0.226, 0.057) | 2.8177 | 2.8176 | 3.5083 | 3.5079 |
| (−0.496, 0.155, −0.261) | 2.8137 | 2.8137 | 3.4908 | 3.4908 |
| (0.48, 0.158, −0.222) | 2.8143 | 2.8144 | 3.4904 | 3.4903 |
| (0.488, 0.199, −0.321) | 2.8144 | 2.8144 | 3.4993 | 3.4992 |
| (0.449, 0.226, −0.193) | 2.8168 | 2.8168 | 3.5072 | 3.5068 |

Over all the bands, weighted by how near each level is to its edge, the root mean square miss is 0.1 meV. The series doesn't overshoot the calculated edges.

### Valleys and band edges

A valley is a minimum of a band's distance from the gap. Minima with a barrier of under 15 meV between them count as one valley, which is placed at a point of symmetry if it holds one, and its depth is that of its lowest point. These lie within 0.3 eV of their edge. Copies are those that symmetry makes, less any that are joined in that way, and more copies or bands hold more carriers at the same energy.

| Carriers | k | Depth (eV) | Copies | Bands |
| --- | --- | --- | --- | --- |
| holes | (0, 0.5, 0) | 0.000 | 1 | 1 |
| holes | (0, 0.5, 0) | 0.089 | 1 | 1 |
| electrons | (0.5, 0, 0) | 0.000 | 1 | 1 |
| electrons | (0.5, 0, 0.5) | 0.213 | 1 | 1 |

The highest valence band is 0.01 eV wide among the calculated points, and the lowest conduction band 0.49 eV.

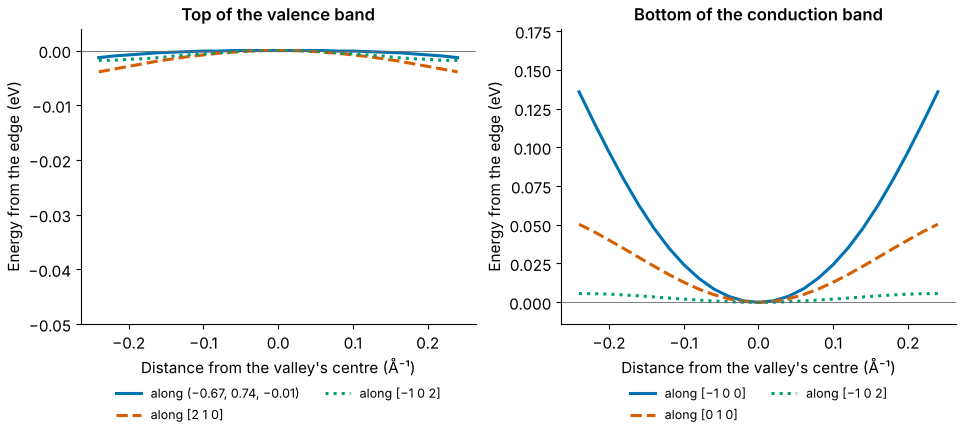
The interpolated bands of Tl2GaRhF6 (S3) near each edge, in r²SCAN, along the three principal axes of that side's conductivity. Thick lines are the band at the edge, and thin ones any of the next three that come into view. The two panels have their own scales.

The band at the holes' edge, in eV from that edge, through k = (0, 0.5, 0):

| Distance (Å⁻¹) | Along (−0.67, 0.74, −0.01) | Along [2 1 0] | Along [−1 0 2] |
| --- | --- | --- | --- |
| −0.24 | −0.0013 | −0.0039 | −0.0018 |
| −0.22 | −0.0010 | −0.0034 | −0.0018 |
| −0.20 | −0.0008 | −0.0029 | −0.0016 |
| −0.18 | −0.0006 | −0.0024 | −0.0015 |
| −0.16 | −0.0004 | −0.0019 | −0.0013 |
| −0.14 | −0.0003 | −0.0015 | −0.0010 |
| −0.12 | −0.0002 | −0.0011 | −0.0008 |
| −0.10 | −0.0001 | −0.0008 | −0.0006 |
| −0.08 | −0.0001 | −0.0005 | −0.0004 |
| −0.06 | 0.0000 | −0.0003 | −0.0002 |
| −0.04 | 0.0000 | −0.0001 | −0.0001 |
| −0.02 | 0.0000 | 0.0000 | 0.0000 |
| 0.00 | 0.0000 | 0.0000 | 0.0000 |
| 0.02 | 0.0000 | 0.0000 | 0.0000 |
| 0.04 | 0.0000 | −0.0001 | −0.0001 |
| 0.06 | 0.0000 | −0.0003 | −0.0002 |
| 0.08 | −0.0001 | −0.0005 | −0.0004 |
| 0.10 | −0.0001 | −0.0008 | −0.0006 |
| 0.12 | −0.0002 | −0.0011 | −0.0008 |
| 0.14 | −0.0003 | −0.0015 | −0.0010 |
| 0.16 | −0.0004 | −0.0019 | −0.0013 |
| 0.18 | −0.0006 | −0.0024 | −0.0015 |
| 0.20 | −0.0008 | −0.0029 | −0.0016 |
| 0.22 | −0.0010 | −0.0034 | −0.0018 |
| 0.24 | −0.0013 | −0.0039 | −0.0018 |

Its rise is its mean move away from the gap at ±0.04 Å⁻¹, and a parabola has m/mₑ = 3.81 eV Å² × k² over that rise. These masses are the fitted series' at this one point, and the next section's average over all the warm carriers.

| Along | Rise (meV) | Mass (mₑ) |
| --- | --- | --- |
| (−0.67, 0.74, −0.01) | 0.00 | flat |
| [2 1 0] | 0.10 | flat |
| [−1 0 2] | 0.10 | flat |

The band at the electrons' edge, in eV from that edge, through k = (0.5, 0, 0):

| Distance (Å⁻¹) | Along [−1 0 0] | Along [0 1 0] | Along [−1 0 2] |
| --- | --- | --- | --- |
| −0.24 | 0.1358 | 0.0503 | 0.0056 |
| −0.22 | 0.1160 | 0.0455 | 0.0055 |
| −0.20 | 0.0970 | 0.0401 | 0.0052 |
| −0.18 | 0.0791 | 0.0346 | 0.0047 |
| −0.16 | 0.0626 | 0.0289 | 0.0041 |
| −0.14 | 0.0479 | 0.0233 | 0.0034 |
| −0.12 | 0.0351 | 0.0179 | 0.0027 |
| −0.10 | 0.0243 | 0.0129 | 0.0020 |
| −0.08 | 0.0155 | 0.0085 | 0.0014 |
| −0.06 | 0.0086 | 0.0049 | 0.0008 |
| −0.04 | 0.0038 | 0.0022 | 0.0003 |
| −0.02 | 0.0009 | 0.0005 | 0.0000 |
| 0.00 | −0.0001 | −0.0001 | −0.0001 |
| 0.02 | 0.0009 | 0.0005 | 0.0000 |
| 0.04 | 0.0038 | 0.0022 | 0.0003 |
| 0.06 | 0.0086 | 0.0049 | 0.0008 |
| 0.08 | 0.0155 | 0.0085 | 0.0014 |
| 0.10 | 0.0243 | 0.0129 | 0.0020 |
| 0.12 | 0.0351 | 0.0179 | 0.0027 |
| 0.14 | 0.0479 | 0.0233 | 0.0034 |
| 0.16 | 0.0626 | 0.0289 | 0.0041 |
| 0.18 | 0.0791 | 0.0346 | 0.0047 |
| 0.20 | 0.0970 | 0.0401 | 0.0052 |
| 0.22 | 0.1160 | 0.0455 | 0.0055 |
| 0.24 | 0.1358 | 0.0503 | 0.0056 |

Its rises and masses are found in the same way.

| Along | Rise (meV) | Mass (mₑ) |
| --- | --- | --- |
| [−1 0 0] | 3.90 | 1.6 |
| [0 1 0] | 2.30 | 2.7 |
| [−1 0 2] | 0.40 | 15 |

### Effective masses

The mass that counts for conduction averages over every valley and band that the carriers occupy. With one time τ between collisions, σ = ne²τ/m, so the calculated σ/τ and n give the tensor 1/m without any knowledge of τ.

For holes at 300 K, BoltzTraP2 returned these densities and conductivities, with σ/τ in 10¹⁶ S/(m s):

| Fermi level into the band (eV) | Holes per cm³ | xx | xy | xz | yy | yz | zz |
| --- | --- | --- | --- | --- | --- | --- | --- |
| −0.320 | 1.13×10¹⁶ | 0.0001 | 0.0000 | 0.0000 | 0.0001 | 0.0000 | 0.0000 |
| −0.300 | 2.44×10¹⁶ | 0.0001 | 0.0000 | 0.0000 | 0.0001 | 0.0000 | 0.0000 |
| −0.280 | 5.30×10¹⁶ | 0.0003 | 0.0000 | 0.0000 | 0.0003 | 0.0000 | 0.0001 |
| −0.260 | 1.15×10¹⁷ | 0.0007 | 0.0000 | 0.0000 | 0.0007 | 0.0000 | 0.0002 |
| −0.240 | 2.49×10¹⁷ | 0.0015 | −0.0001 | 0.0001 | 0.0015 | 0.0000 | 0.0004 |
| −0.220 | 5.40×10¹⁷ | 0.0033 | −0.0002 | 0.0001 | 0.0033 | 0.0001 | 0.0009 |
| −0.200 | 1.17×10¹⁸ | 0.0071 | −0.0005 | 0.0003 | 0.0072 | 0.0001 | 0.0020 |
| −0.180 | 2.53×10¹⁸ | 0.0153 | −0.0010 | 0.0006 | 0.0155 | 0.0003 | 0.0043 |
| −0.160 | 5.49×10¹⁸ | 0.0331 | −0.0022 | 0.0013 | 0.0335 | 0.0006 | 0.0093 |
| −0.140 | 1.19×10¹⁹ | 0.0718 | −0.0048 | 0.0027 | 0.0724 | 0.0013 | 0.0200 |
| −0.120 | 2.56×10¹⁹ | 0.1552 | −0.0103 | 0.0058 | 0.1557 | 0.0029 | 0.0431 |
| −0.100 | 5.50×10¹⁹ | 0.3347 | −0.0221 | 0.0124 | 0.3317 | 0.0061 | 0.0917 |

Between those rows, the 1.0×10¹⁷ holes per cm³ of a net doping of 10¹⁷ have this σ/τ, in the same unit:

```
    0.000604    -0.000041     0.000023
   -0.000041     0.000612     0.000011
    0.000023     0.000011     0.000169
```

Dividing by ne²/mₑ = 0.2820, also in that unit, gives 1/m in 1/mₑ:

```
    0.00214    -0.00014     0.00008
   -0.00014     0.00217     0.00004
    0.00008     0.00004     0.00060
```

Its principal masses are over 30 along (−0.67, 0.74, −0.01), over 30 along [2 1 0] and over 30 along [−1 0 2]. The conductivity mass of grains side by side is their harmonic mean, 611 mₑ, which says only that the band is flat and its carriers are localised. The Fermi level lies 0.264 eV from the edge, inside the gap, where one parabolic band of free electrons would hold 9.37×10¹⁴ per cm³. The density-of-states mass is therefore (1.00×10¹⁷/9.37×10¹⁴)^(2/3) = 22.5 mₑ.

With four different tenths of the k-points left out of the fit, though never the two at the edges, the conductivity mass is 610.6, 611.5, 611.4 and 610.7. Its largest change, 0.91 mₑ, is taken as the error from the sampling.

For electrons at 300 K, BoltzTraP2 returned these densities and conductivities, with σ/τ in 10¹⁶ S/(m s):

| Fermi level into the band (eV) | Electrons per cm³ | xx | xy | xz | yy | yz | zz |
| --- | --- | --- | --- | --- | --- | --- | --- |
| −0.249 | 1.31×10¹⁶ | 0.0212 | 0.0008 | 0.0000 | 0.0056 | 0.0000 | 0.0001 |
| −0.229 | 2.84×10¹⁶ | 0.0460 | 0.0017 | 0.0001 | 0.0122 | 0.0001 | 0.0002 |
| −0.209 | 6.16×10¹⁶ | 0.0997 | 0.0038 | 0.0001 | 0.0265 | 0.0001 | 0.0004 |
| −0.189 | 1.34×10¹⁷ | 0.2161 | 0.0082 | 0.0003 | 0.0575 | 0.0003 | 0.0008 |
| −0.169 | 2.89×10¹⁷ | 0.4683 | 0.0177 | 0.0006 | 0.1246 | 0.0005 | 0.0017 |
| −0.149 | 6.27×10¹⁷ | 1.0144 | 0.0384 | 0.0012 | 0.2698 | 0.0012 | 0.0036 |
| −0.129 | 1.36×10¹⁸ | 2.1955 | 0.0830 | 0.0027 | 0.5834 | 0.0025 | 0.0077 |
| −0.109 | 2.93×10¹⁸ | 4.7434 | 0.1787 | 0.0058 | 1.2580 | 0.0055 | 0.0166 |
| −0.089 | 6.31×10¹⁸ | 10.2095 | 0.3819 | 0.0125 | 2.6963 | 0.0116 | 0.0355 |
| −0.069 | 1.35×10¹⁹ | 21.8003 | 0.8038 | 0.0270 | 5.7063 | 0.0241 | 0.0742 |
| −0.049 | 2.83×10¹⁹ | 45.8007 | 1.6377 | 0.0580 | 11.7662 | 0.0476 | 0.1497 |
| −0.029 | 5.78×10¹⁹ | 93.2760 | 3.1319 | 0.1227 | 23.0684 | 0.0861 | 0.2816 |

Between those rows, the 1.0×10¹⁷ electrons per cm³ of a net doping of 10¹⁷ have this σ/τ, in the same unit:

```
    0.161920     0.006134     0.000197
    0.006134     0.043092     0.000189
    0.000197     0.000189     0.000572
```

Dividing by ne²/mₑ = 0.2820, also in that unit, gives 1/m in 1/mₑ:

```
    0.57422     0.02175     0.00070
    0.02175     0.15282     0.00067
    0.00070     0.00067     0.00203
```

Its principal masses are 1.7 along [1 0 0], 6.6 along [0 1 0] and over 30 along [−1 0 2]. The conductivity mass of grains side by side is their harmonic mean, 4.11 mₑ. The Fermi level lies 0.197 eV from the edge, inside the gap, where one parabolic band of free electrons would hold 1.25×10¹⁶ per cm³. The density-of-states mass is therefore (1.00×10¹⁷/1.25×10¹⁶)^(2/3) = 4.00 mₑ.

With four different tenths of the k-points left out of the fit, though never the two at the edges, the conductivity mass is 4.116, 4.115, 4.097 and 4.120. Its largest change, 0.018 mₑ, is taken as the error from the sampling. BoltzTraP2's four fits and sums, for both carriers, took 10 s on 4 CPUs (AMD EPYC).

Hotter carriers reach further from the edge, where a band is no longer a parabola and other valleys begin:

| Carriers | T (K) | Lightest | Middle | Heaviest | Conductivity mass | Density-of-states mass |
| --- | --- | --- | --- | --- | --- | --- |
| holes | 300 | over 30 | over 30 | over 30 | over 30 | 22.5 |
| holes | 600 | over 30 | over 30 | over 30 | over 30 | 12.5 |
| holes | 900 | over 30 | over 30 | over 30 | over 30 | 9.08 |
| electrons | 300 | 1.74 | 6.59 | over 30 | 4.11 | 4.00 |
| electrons | 600 | 1.83 | 12.7 | over 30 | 4.79 | 3.40 |
| electrons | 900 | 2.01 | 16.6 | over 30 | 5.32 | 3.02 |

### The undoped crystal

A band holds carriers as N = 2(m kT/2πħ²)^(3/2) levels at its edge would, with m the density-of-states mass above. Heat then excites nᵢ = √(N_c N_v) exp(−E_g/2kT) of each kind. The gap is 0.649 eV, as these bands have it, with no hybrid's correction, which may make nᵢ too high, and is kept at its value for atoms at rest.

| T (K) | N_c (per cm³) | N_v (per cm³) | E_g/2kT | nᵢ (per cm³) | Fermi level above the valence top (eV) |
| --- | --- | --- | --- | --- | --- |
| 300 | 2.01×10²⁰ | 2.68×10²¹ | 12.55 | 2.59×10¹⁵ | 0.358 |
| 600 | 4.46×10²⁰ | 3.14×10²¹ | 6.28 | 2.22×10¹⁸ | 0.375 |
| 900 | 6.83×10²⁰ | 3.57×10²¹ | 4.18 | 2.38×10¹⁹ | 0.389 |

### Limits

A mass's error bar is its largest change when a tenth of the k-points is left out of the fit. That covers the sampling alone, and not the functional or the model. Spin–orbit coupling is left out of S3, though heavy elements make up much of a band edge in the run that relaxed the cell, so that side's mass is uncertain. Any open shell's filling is the one in which the run settled, and wasn't compared with others. No Boltzmann mobility is given. Scattering was run only for cells that were relaxed without spin. This one was relaxed with it, though its moments vanished. Whether the crystal can be doped is a question for its defects.

## Thermoelectric transport in Tl2GaRhF6 (S3)

The bands are VASP's, in r²SCAN, with a Hubbard U where the polymorph has one.

The values are those of state S3, which stands for the polymorph. The bands, and any rates of scattering, are those of the calculation of the carriers.

### From the bands alone

The Seebeck coefficient S is the mean entropy that a carrier takes with it, over its charge. It depends on how the time between collisions changes with energy, and not on its size, so with few carriers, all of one kind, the bands nearly settle it. Rigid bands are filled to each doping. Two simple models show how much it hangs on the scattering: one time for all carriers, and a rate in proportion to the density of states, as sound waves give. σ/τ is the conductivity for each second of that one time. A mean S is tr(σS)/tr σ, in which each direction counts by its conductivity, so off-diagonal terms can put it outside the three entries shown. The second model's rate can turn the sign of S, which is that model's doing and no prediction. Where heat excites about as many carriers as the doping gives, electrons and holes cancel in S, which then hangs on the gap and on the ratio of their times.

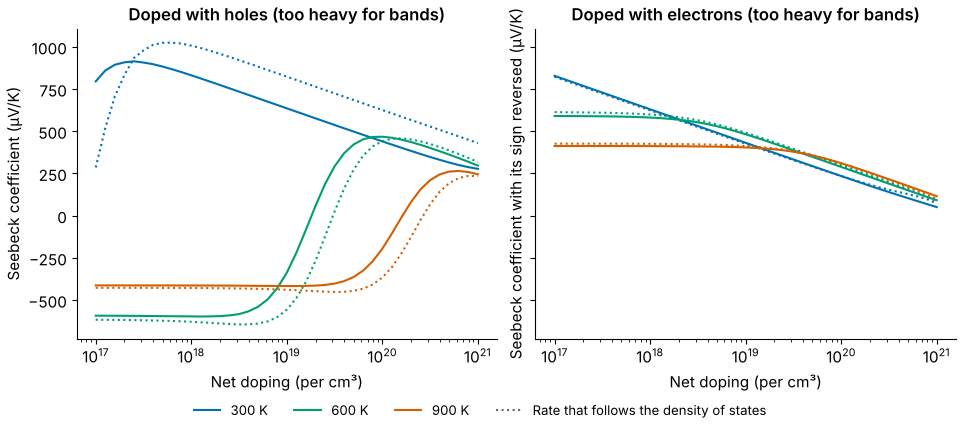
The Seebeck coefficient of Tl2GaRhF6 (S3) from its bands alone, for grains side by side. Solid lines give every carrier the same time between collisions, and dotted ones a rate of scattering in proportion to the density of states. Where the carriers are too heavy for bands, the values are only formal.

With holes, which are too heavy for band transport, so that these are formal values, BoltzTraP2's sums give the following, with S in μV/K:

| T (K) | Net doping per cm³ | Fermi level into the band (eV) | S xx | S yy | S zz | Mean S | Mean S in the second model | σ/τ (S/(m s)) |
| --- | --- | --- | --- | --- | --- | --- | --- | --- |
| 300 | 10¹⁷ | −0.264 | +765 | +801 | +890 | +795 | +286 | 5.11×10¹² |
| 300 | 3×10¹⁷ | −0.235 | +1044 | +805 | +801 | +909 | +968 | 1.40×10¹³ |
| 300 | 10¹⁸ | −0.204 | +992 | +713 | +698 | +832 | +1007 | 4.62×10¹³ |
| 300 | 3×10¹⁸ | −0.176 | +902 | +619 | +603 | +739 | +926 | 1.38×10¹⁴ |
| 300 | 10¹⁹ | −0.144 | +799 | +515 | +499 | +636 | +824 | 4.61×10¹⁴ |
| 300 | 3×10¹⁹ | −0.116 | +705 | +420 | +404 | +542 | +729 | 1.38×10¹⁵ |
| 300 | 10²⁰ | −0.084 | +602 | +315 | +298 | +440 | +626 | 4.57×10¹⁵ |
| 300 | 3×10²⁰ | −0.054 | +512 | +217 | +198 | +352 | +533 | 1.35×10¹⁶ |
| 300 | 10²¹ | −0.016 | +417 | +102 | +72 | +277 | +430 | 4.36×10¹⁶ |
| 600 | 10¹⁷ | −0.374 | −599 | −541 | −667 | −592 | −616 | 1.30×10¹⁶ |
| 600 | 3×10¹⁷ | −0.372 | −601 | −543 | −659 | −594 | −619 | 1.25×10¹⁶ |
| 600 | 10¹⁸ | −0.364 | −603 | −547 | −617 | −596 | −628 | 1.08×10¹⁶ |
| 600 | 3×10¹⁸ | −0.342 | −592 | −540 | −449 | −585 | −643 | 7.39×10¹⁵ |
| 600 | 10¹⁹ | −0.295 | −343 | −331 | +97 | −337 | −556 | 3.88×10¹⁵ |
| 600 | 3×10¹⁹ | −0.240 | +283 | +188 | +345 | +272 | −8 | 4.12×10¹⁵ |
| 600 | 10²⁰ | −0.177 | +491 | +345 | +298 | +468 | +441 | 1.09×10¹⁶ |
| 600 | 3×10²⁰ | −0.117 | +428 | +281 | +204 | +406 | +428 | 3.29×10¹⁶ |
| 600 | 10²¹ | −0.043 | +312 | +187 | +83 | +297 | +318 | 1.25×10¹⁷ |
| 900 | 10¹⁷ | −0.389 | −409 | −413 | −637 | −413 | −427 | 1.28×10¹⁷ |
| 900 | 3×10¹⁷ | −0.389 | −410 | −413 | −638 | −413 | −427 | 1.28×10¹⁷ |
| 900 | 10¹⁸ | −0.387 | −410 | −413 | −638 | −413 | −428 | 1.26×10¹⁷ |
| 900 | 3×10¹⁸ | −0.384 | −411 | −415 | −639 | −414 | −431 | 1.21×10¹⁷ |
| 900 | 10¹⁹ | −0.373 | −413 | −420 | −641 | −416 | −439 | 1.06×10¹⁷ |
| 900 | 3×10¹⁹ | −0.342 | −399 | −419 | −629 | −404 | −451 | 7.53×10¹⁶ |
| 900 | 10²⁰ | −0.272 | −184 | −266 | −420 | −195 | −366 | 4.37×10¹⁶ |
| 900 | 3×10²⁰ | −0.186 | +210 | +116 | +1 | +200 | +47 | 5.57×10¹⁶ |
| 900 | 10²¹ | −0.079 | +250 | +207 | +74 | +245 | +234 | 1.70×10¹⁷ |

With four different tenths of the k-points left out of the fit, the mean S at 300 K and 10¹⁹ holes per cm³ is +636.0, +636.2, +636.2 and +636.0.

With electrons, which are too heavy for band transport, so that these are formal values, BoltzTraP2's sums give the following, with S in μV/K:

| T (K) | Net doping per cm³ | Fermi level into the band (eV) | S xx | S yy | S zz | Mean S | Mean S in the second model | σ/τ (S/(m s)) |
| --- | --- | --- | --- | --- | --- | --- | --- | --- |
| 300 | 10¹⁷ | −0.197 | −845 | −770 | −750 | −828 | −822 | 6.85×10¹⁴ |
| 300 | 3×10¹⁷ | −0.168 | −750 | −676 | −656 | −734 | −728 | 2.05×10¹⁵ |
| 300 | 10¹⁸ | −0.137 | −646 | −572 | −552 | −630 | −624 | 6.85×10¹⁵ |
| 300 | 3×10¹⁸ | −0.108 | −552 | −477 | −458 | −535 | −530 | 2.05×10¹⁶ |
| 300 | 10¹⁹ | −0.077 | −448 | −373 | −354 | −432 | −426 | 6.83×10¹⁶ |
| 300 | 3×10¹⁹ | −0.048 | −354 | −277 | −261 | −337 | −333 | 2.03×10¹⁷ |
| 300 | 10²⁰ | −0.013 | −251 | −170 | −165 | −235 | −235 | 6.63×10¹⁷ |
| 300 | 3×10²⁰ | +0.027 | −158 | −63 | −106 | −144 | −157 | 1.87×10¹⁸ |
| 300 | 10²¹ | +0.108 | −54 | +40 | −227 | −51 | −74 | 5.33×10¹⁸ |
| 600 | 10¹⁷ | −0.273 | −597 | −539 | −676 | −590 | −613 | 1.36×10¹⁶ |
| 600 | 3×10¹⁷ | −0.271 | −596 | −537 | −684 | −589 | −610 | 1.42×10¹⁶ |
| 600 | 10¹⁸ | −0.262 | −588 | −529 | −705 | −581 | −599 | 1.65×10¹⁶ |
| 600 | 3×10¹⁸ | −0.241 | −562 | −502 | −726 | −555 | −568 | 2.47×10¹⁶ |
| 600 | 10¹⁹ | −0.193 | −489 | −429 | −688 | −482 | −491 | 6.15×10¹⁶ |
| 600 | 3×10¹⁹ | −0.138 | −399 | −339 | −607 | −392 | −401 | 1.77×10¹⁷ |
| 600 | 10²⁰ | −0.072 | −295 | −236 | −516 | −289 | −298 | 5.79×10¹⁷ |
| 600 | 3×10²⁰ | −0.004 | −198 | −149 | −446 | −194 | −203 | 1.68×10¹⁸ |
| 600 | 10²¹ | +0.106 | −85 | −140 | −344 | −92 | −86 | 5.10×10¹⁸ |
| 900 | 10¹⁷ | −0.260 | −409 | −412 | −637 | −413 | −427 | 1.29×10¹⁷ |
| 900 | 3×10¹⁷ | −0.260 | −409 | −412 | −637 | −413 | −427 | 1.29×10¹⁷ |
| 900 | 10¹⁸ | −0.258 | −409 | −412 | −637 | −412 | −426 | 1.31×10¹⁷ |
| 900 | 3×10¹⁸ | −0.255 | −407 | −410 | −635 | −410 | −423 | 1.36×10¹⁷ |
| 900 | 10¹⁹ | −0.244 | −401 | −402 | −629 | −404 | −413 | 1.57×10¹⁷ |
| 900 | 3×10¹⁹ | −0.213 | −378 | −377 | −605 | −381 | −384 | 2.28×10¹⁷ |
| 900 | 10²⁰ | −0.140 | −308 | −308 | −534 | −311 | −309 | 5.51×10¹⁷ |
| 900 | 3×10²⁰ | −0.047 | −215 | −230 | −439 | −220 | −216 | 1.54×10¹⁸ |
| 900 | 10²¹ | +0.090 | −103 | −169 | −304 | −116 | −99 | 4.68×10¹⁸ |

With four different tenths of the k-points left out of the fit, the mean S at 300 K and 10¹⁹ electrons per cm³ is −431.8, −431.8, −431.5 and −431.8.

### Limits

The error bar on a Seebeck coefficient from the bands alone is its largest change when a tenth of the k-points is left out of the fit. That covers the sampling alone, and not the functional or the model. Spin–orbit coupling is left out of S3, though heavy elements make up much of a band edge in the run that relaxed the cell, so that side's mass is uncertain. No Hubbard term is added. The moments vanished when this cell was relaxed, so its bands were calculated without them. Any open shell's filling is the one in which the run settled, and wasn't compared with others. No power factor is given. Scattering was run only for cells that were relaxed without spin. This one was relaxed with it, though its moments vanished. The holes are so heavy that they may hop, and the Seebeck coefficient of a band then doesn't apply. The electrons are so heavy that they may hop, and the Seebeck coefficient of a band then doesn't apply. The bands are taken as rigid, and as they are at 0 K. Whether the crystal can be doped so far, or survives these temperatures, isn't decided here.
